# Simulated properties of Ta4Se3O19, polymorph S10

The nominal charges in Ta4Se3O19 are Ta +5, Se +6 and O -2. A structure search gave the polymorphs and their orderings their names. “The learned potential” is the interatomic potential of that search. Our DFT code, like VASP, is a plane-wave DFT code. r²SCAN+EpsX is a hybrid whose share of exact exchange is set by the crystal's calculated ε∞. These logs supplement a report on the compound, whose other calculations supply the inputs that aren't derived here.

S10, an ordered state, as relaxed in r²SCAN+rVV10 with no U, in fractional coordinates:
P1; a 7.451, b 9.947, c 9.972, α 92.8, β 90.1, γ 90.4
Ta 0.276 0.219 0.222
Ta 0.769 0.769 0.772
Ta 0.054 0.244 0.725
Ta 0.555 0.248 0.726
Ta 0.051 0.719 0.247
Ta 0.551 0.722 0.253
Ta 0.519 0.994 0.999
Ta 0.015 0.001 0.005
Se 0.151 0.460 0.462
Se 0.637 0.563 0.571
Se 0.312 0.512 0.025
Se 0.816 0.938 0.463
Se 0.309 0.021 0.517
Se 0.819 0.462 0.938
O 0.228 0.793 0.715
O 0.742 0.331 0.254
O 0.747 0.244 0.334
O 0.223 0.710 0.799
O 0.471 0.136 0.146
O 0.948 0.867 0.864
O 0.263 0.092 0.370
O 0.795 0.625 0.902
O 0.273 0.357 0.082
O 0.783 0.891 0.623
O 0.128 0.594 0.091
O 0.626 0.869 0.391
O 0.130 0.080 0.609
O 0.303 0.301 0.728
O 0.799 0.679 0.217
O 0.299 0.722 0.308
O 0.629 0.398 0.861
O 0.489 0.118 0.571
O 0.987 0.418 0.828
O 0.803 0.214 0.681
O 0.487 0.562 0.128
O 0.983 0.828 0.417
O 0.262 0.559 0.562
O 0.599 0.590 0.413
O 0.596 0.403 0.583
O 0.029 0.344 0.534
O 0.584 0.856 0.859
O 0.071 0.146 0.152
O 0.048 0.868 0.144
O 0.521 0.848 0.127
O 0.039 0.147 0.877
O 0.535 0.128 0.859
O 0.535 0.666 0.682
O 0.018 0.534 0.355
O 0.771 0.032 0.044
O 0.272 0.973 0.971
O 0.845 0.611 0.620
O 0.296 0.370 0.360
Ta has 5 or 6 O at 1.81–2.21 Å, not counting any longer bonds; Se has 3 or 4 O at 1.59–1.72 Å; O–O contacts of 1.20–1.21 Å.
By those neighbours, the Ta polyhedra share corners with one another and form chains; no two Se share an anion. All the bonds between cations and anions together form isolated groups and a three-dimensional network.

A calculation below may use another cell or other axes, or relax the structure again.

## Magnetism of Ta4Se3O19, polymorph S10

These runs are our DFT code's, and start from VASP's structure. Unless another functional is named they are based on r²SCAN, with a Hubbard U where the polymorph has one.

These runs look for the magnetic ground state. They fix a Hubbard U, try several fillings of the open shells, and go on to compare spin orders where there are any to compare.

Starting structure, polymorph S10, as r²SCAN+rVV10 relaxed it
atoms  volume (Å³ an atom)
52     14.197

The state that goes on, after relaxation of the cell and atoms in r²SCAN+D4, polymorph S10
state    atoms  volume (Å³ an atom)  space group  E (eV)         gap (eV)  moments (μB)
start 1  52     14.302               P1           -134032.76535  2.926     O |m| 0.00 to 0.57

The primitive cell to which the supercells and wavevectors below refer, and its spins, polymorph S10
a =   7.4592   0.0026  -0.0005  (Å; length 7.459)
b =  -0.0831   9.9764  -0.0134  (Å; length 9.977)
c =  -0.0309  -0.4467   9.9946  (Å; length 10.005)
element  fractional position   moment (μB)
O        0.2253 0.7903 0.7126  +0.56
O        0.7368 0.3338 0.2475  +0.57

Collinear spin orders in r²SCAN, polymorph S10, with each oxygen molecule as one spin at its centre: the lowest 14 of 22, each against parallel spins in its own supercell (rows of the matrix on the primitive cell)
supercell    spins  above parallel (meV a primitive cell)  gap (eV)
100/010/001  ud     -0.038                                 2.93
100/011/002  uddu   -0.037                                 2.93
100/010/002  uddu   -0.035                                 2.93
100/020/001  uddu   -0.034                                 2.93
101/011/002  uudd   -0.027                                 2.93
110/020/001  uudd   -0.027                                 2.93
101/010/002  uudd   -0.027                                 2.93
200/010/001  uudd   -0.026                                 2.93
200/010/001  uddu   -0.024                                 2.93
101/010/002  uddu   -0.023                                 2.93
110/020/001  uddu   -0.022                                 2.93
101/011/002  uddu   -0.022                                 2.93
110/020/001  uuud   -0.020                                 2.93
101/010/002  uuud   -0.020                                 2.93

The order that is called the lowest from here on, polymorph S10
ud in 100/010/001

Heisenberg fit, E = −Σ J s·s′ over pairs of unit spins within 11.63 Å, polymorph S10: 22 orders, rms energy 0.024 meV, rms miss of an order that is left out 0.001 meV
pair  distance (Å)  pairs a cell  J (meV)  error (meV)
O–O   7.27–7.27     1             -0.009   0.000
O–O   7.46–7.46     2             -0.001   0.000
O–O   7.49–7.49     1             -0.007   0.000
O–O   8.01–8.01     1             0.000    0.000
O–O   8.14–8.14     1             0.000    0.000
O–O   8.18–8.18     1             -0.000   0.000
O–O   8.27–8.27     2             -0.001   0.000
O–O   8.36–8.37     1             -0.001   0.000
O–O   9.98–9.98     2             -0.000   0.000
O–O   10.00–10.00   2             -0.000   0.000

Our DFT code, HSE06, polymorph S10, the lowest order, run in supercell 100/010/002
Crystal: 104 atoms, lattice volume = 1487.444 Å³
Magnetization: 0.0000 μB (428.0000 up, 428.0000 down)
Absolute magnetization: 8.3144 μB (∫|ρ↑−ρ↓|, with the PAW one-centre terms)
E sigma→0 (E₀):  -267672.076486 eV

Our DFT code, HSE06, polymorph S10, a rival (uddu in 100/010/002), run in supercell 100/010/002
Crystal: 104 atoms, lattice volume = 1487.444 Å³
Magnetization: 0.0000 μB (428.0000 up, 428.0000 down)
Absolute magnetization: 8.3163 μB (∫|ρ↑−ρ↓|, with the PAW one-centre terms)
E sigma→0 (E₀):  -267672.076480 eV

That rival above the lowest order, polymorph S10. It is the closest among the orders that fit one supercell with the lowest, kept their moments before the hybrid and differ from it in the fitted pairs' alignments. The hybrid's difference is rounded to a hundredth of a meV
functional  meV a primitive cell
r²SCAN      0.004
HSE06       0.000
other orders that lie below that rival in r²SCAN and weren't run in HSE06: 1, the nearest within 0.001 meV of the lowest

No Monte Carlo for polymorph S10, as the fit doesn't determine the couplings: the orders' rms energy is under a tenth of a meV
range of the orders' energies, a spin, over k_B (K): 0.223

The lowest order after its own relaxation in r²SCAN+D4, polymorph S10
state         atoms  volume (Å³ an atom)  space group  E (eV)         gap (eV)  moments (μB)
lowest order  52     14.302               P1           -134032.76538  2.927     O |m| 0.00 to 0.57



Our DFT code, the lowest of the runs with spin–orbit coupling, polymorph S10. Fully relativistic potentials give this energy a zero of its own
Magnetization: |M| = 0.0000 μB,  M = (-0.0000, +0.0000, -0.0000) μB
E sigma→0 (E₀):  -133817.147175 eV

Our DFT code, high-frequency dielectric tensor by linear response in HSE06, polymorph S10, and the hybrid's share of exact exchange
  3.835    0.008    0.020
  0.008    3.449   -0.062
  0.020   -0.062    3.457
3 / trace = 3 / 10.741 = 0.279
Our DFT code warned that the k-mesh looks too coarse for this response.

On the structure relaxed in r2SCAN+EpsX+D4, polymorph S10 (52 atoms, P1, 14.053 Å³ an atom). The gaps are between the points of a coarse k-mesh, and so are upper limits
method and order                E (eV)         gap (eV)  net moment (μB)  moments (μB)
r2SCAN+EpsX+D4, lowest order    -133971.78272  5.979     0.0              O |m| 0.00 to 0.57
r2SCAN+EpsX+D4, parallel spins  -133971.78271  5.979     4.0              O |m| 0.00 to 0.57
HSE06+D4, lowest order          -133842.83533  4.243     2.0              O |m| 0.00 to 0.54
runs in which some moments turned over or changed size, to under a third, and which so ended in another state than they started in: the third row
runs in which an O₂ molecule lost its spin, a fault of convergence that leaves the energy too high and can make the gap far too small: the third row

The lowest order's own cell after that relaxation, and its moments over 0.3 μB, polymorph S10
a =   7.4113   0.0013  -0.0017  (Å; length 7.411)
b =  -0.0844   9.9213  -0.0084  (Å; length 9.922)
c =  -0.0322  -0.4393   9.9389  (Å; length 9.949)
element  fractional position   moment (μB)
O        0.2262 0.7899 0.7115  +0.56
O        0.7414 0.3324 0.2502  -0.57
O        0.7543 0.2489 0.3308  -0.57
O        0.2226 0.7083 0.7939  +0.56

### Limits

An order is the lowest only among the collinear ones that were tried, and on the one state of the open shells that they started from. Any temperature is for classical spins with fitted couplings. For an open f shell that isn't half filled, those leave out the shell's large anisotropy, and the temperature is no prediction.

## Charges and bonding of Ta4Se3O19 in polymorph S10

It is one ordered structure, in space group P1.

Bader's analysis divides space at the surfaces across which the electron density has no gradient, so that each nucleus has a basin. The basins were found in the density of all electrons, rebuilt from the projector-augmented waves, with the weights of Yu and Trinkle in critic2. The smooth valence density was then added up in them, since a grid can't resolve the cusps at the nuclei.

The cell has 52 atoms, and these vectors in Å, which fix the axes x, y and z and all fractional coordinates: a₁ = (7.4511, 0.0038, 0.0047); a₂ = (-0.0814, 9.9470, -0.0291); a₃ = (-0.0240, -0.4611, 9.9618). The density is that of r²SCAN+rVV10 in VASP at 600 eV, on a 3×2×2 mesh of k-points, and is tabulated on a grid of 108×144×144 points. No Hubbard U is added. The spins are in the lowest collinear order that was found for a cell of 52 atoms, with opposed sublattices.

```
       N       E                     dE             d eps       ncg     rms          rms(c)
DAV:   1     0.489328806337E+04    0.48933E+04   -0.21305E+05  7424   0.181E+03
DAV:   2    -0.317416859725E+03   -0.52107E+04   -0.48776E+04 12032   0.923E+02
DAV:   3    -0.985279636462E+03   -0.66786E+03   -0.65889E+03 10904   0.301E+02
DAV:   4    -0.101913920297E+04   -0.33860E+02   -0.33615E+02 11096   0.721E+01
DAV:   5    -0.102040779495E+04   -0.12686E+01   -0.12620E+01 11840   0.139E+01
DAV:   6    -0.102046856919E+04   -0.60774E-01   -0.60479E-01 10960   0.296E+00    0.877E+01
DAV:   7    -0.829607933187E+03    0.19086E+03   -0.48433E+01 10528   0.227E+01    0.731E+01
DAV:   8    -0.811171420522E+03    0.18437E+02   -0.18907E+02 10888   0.476E+01    0.589E+01
DAV:   9    -0.829948874774E+03   -0.18777E+02   -0.14891E+02 11192   0.500E+01    0.295E+01
DAV:  10    -0.809187792851E+03    0.20761E+02   -0.60857E+01 10992   0.320E+01    0.135E+01
DAV:  11    -0.810145434634E+03   -0.95764E+00   -0.65543E+00 10728   0.884E+00    0.799E+00
DAV:  12    -0.810186937563E+03   -0.41503E-01   -0.65662E-01 12744   0.321E+00    0.731E+00
DAV:  13    -0.810252428310E+03   -0.65491E-01   -0.13025E-01 11224   0.139E+00    0.651E+00
DAV:  14    -0.810209494434E+03    0.42934E-01   -0.58311E-02 10952   0.120E+00    0.453E+00
DAV:  15    -0.810189249743E+03    0.20245E-01   -0.44783E-02 11152   0.798E-01    0.163E+00
DAV:  16    -0.810189059730E+03    0.19001E-03   -0.36731E-03 11328   0.262E-01    0.117E+00
DAV:  17    -0.810185100295E+03    0.39594E-02   -0.70977E-03 11304   0.371E-01    0.943E-01
DAV:  18    -0.810184221009E+03    0.87929E-03   -0.27920E-03 10992   0.216E-01    0.292E-01
DAV:  19    -0.810184127455E+03    0.93553E-04   -0.58145E-04 11112   0.101E-01    0.725E-02
DAV:  20    -0.810184130695E+03   -0.32404E-05   -0.25792E-05  5304   0.351E-02
   1 F= -.81018413E+03 E0= -.81018413E+03  d E =-.271217E-29  mag=    -0.0000
```

This is critic2's table, with the atoms in order of atomic number. Volumes are in bohr³, each of 0.14818 Å³. The last column has the valence electrons in each basin, and the columns cp, ncp and mult, which label the sites, aren't used. Nor are Pop and Lap, the sums of the whole density and its Laplacian, which the cusps spoil.

```
* Integrated atomic properties
# Integrable properties 1 to 4
# Id   cp   ncp   Name  Z   mult     Volume            Pop             Lap          electrons
  1    1    1      O    8   --   9.64095253E+01  8.01742599E+00 -4.32037376E-02  6.00682777E+00
  2    2    2      O    8   --   1.11200952E+02  7.97820257E+00 -6.60037623E-02  6.01160969E+00
  3    3    3      O    8   --   1.09022256E+02  8.04936755E+00  7.31134095E-02  6.00992349E+00
  4    4    4      O    8   --   9.63790182E+01  8.06888691E+00 -4.61513502E-02  6.01436211E+00
  5    5    5      O    8   --   1.07328850E+02  9.14946673E+00 -3.42663947E-01  7.12654499E+00
  6    6    6      O    8   --   9.54313602E+01  9.10698880E+00 -1.27414857E-01  7.12896445E+00
  7    7    7      O    8   --   1.09082851E+02  9.12235801E+00 -8.16959380E-02  7.14602743E+00
  8    8    8      O    8   --   1.00113001E+02  9.31379927E+00 -3.99767106E-01  7.12789253E+00
  9    9    9      O    8   --   1.08039951E+02  9.10763455E+00  7.84902523E-02  7.14104136E+00
  10   10   10     O    8   --   1.01044071E+02  9.09735335E+00  7.43154346E-01  7.13356174E+00
  11   11   11     O    8   --   1.00503667E+02  9.13941714E+00  5.85970829E-02  7.13184766E+00
  12   12   12     O    8   --   1.03768247E+02  9.13435750E+00  3.57250843E-01  7.13676218E+00
  13   13   13     O    8   --   1.00186142E+02  9.12508321E+00  6.14683648E-02  7.12796830E+00
  14   14   14     O    8   --   1.05634470E+02  9.18145181E+00 -1.86450302E+00  7.18992202E+00
  15   15   15     O    8   --   9.98152560E+01  9.17357934E+00  2.58074200E-01  7.16259331E+00
  16   16   16     O    8   --   1.05260172E+02  9.19793929E+00 -1.05165059E-01  7.19082945E+00
  17   17   17     O    8   --   1.01649292E+02  9.20950576E+00  2.63141787E-01  7.13863842E+00
  18   18   18     O    8   --   1.03301419E+02  9.17830231E+00 -2.17495430E-01  7.12291028E+00
  19   19   19     O    8   --   9.98920097E+01  9.11566977E+00  5.84221738E-02  7.11601909E+00
  20   20   20     O    8   --   9.96877632E+01  9.18711368E+00 -2.26503211E+00  7.16414822E+00
  21   21   21     O    8   --   1.02734454E+02  9.09865811E+00  2.99020036E-01  7.12101364E+00
  22   22   22     O    8   --   1.01414832E+02  9.19601700E+00  7.48967216E-02  7.11947151E+00
  23   23   23     O    8   --   1.07065794E+02  8.95919247E+00 -3.88994168E-01  6.96086310E+00
  24   24   24     O    8   --   9.81609092E+01  9.08851330E+00 -1.37635892E+00  7.09951647E+00
  25   25   25     O    8   --   9.85203337E+01  9.11857456E+00 -1.55788605E+00  7.08714043E+00
  26   26   26     O    8   --   1.02758122E+02  9.12839055E+00  7.68920617E-03  7.10166190E+00
  27   27   27     O    8   --   1.00418515E+02  9.11032325E+00 -1.73606334E-01  7.10242790E+00
  28   28   28     O    8   --   1.09972944E+02  9.14834397E+00 -8.89320157E-02  7.10981893E+00
  29   29   29     O    8   --   1.06531299E+02  9.23833191E+00  4.08298977E-02  7.14636067E+00
  30   30   30     O    8   --   1.06684563E+02  9.17479642E+00  3.37062707E-01  7.14078330E+00
  31   31   31     O    8   --   1.05191329E+02  9.18583063E+00 -5.81986304E-01  7.14351671E+00
  32   32   32     O    8   --   1.07998735E+02  9.11320395E+00 -3.23344741E-01  7.14241754E+00
  33   33   33     O    8   --   9.77198041E+01  9.14477883E+00 -1.68350048E-01  7.04154089E+00
  34   34   34     O    8   --   1.01994547E+02  9.19819926E+00 -1.85794559E-02  7.09822785E+00
  35   35   35     O    8   --   1.10779080E+02  9.13420744E+00 -3.38998565E+00  7.17054722E+00
  36   36   36     O    8   --   1.00799801E+02  9.18863391E+00  4.85790288E+00  7.17556388E+00
  37   37   37     O    8   --   1.00503671E+02  9.09688520E+00  1.27819863E-01  7.07641190E+00
  38   38   38     O    8   --   1.05309667E+02  9.20338235E+00  5.17722242E-02  7.12843890E+00
  39   39   39     Se   34  --   5.52063230E+01  2.95651985E+01 -6.59130172E-02  3.13250016E+00
  40   40   40     Se   34  --   5.42107189E+01  3.31524765E+01  3.02988231E+00  3.10947673E+00
  41   41   41     Se   34  --   1.06109326E+02  3.03673079E+01  3.49275629E-03  3.84854048E+00
  42   42   42     Se   34  --   1.10006151E+02  3.27053396E+01 -3.39618518E-01  3.84438344E+00
  43   43   43     Se   34  --   1.06093388E+02  3.03428097E+01 -1.08793210E-01  3.84393699E+00
  44   44   44     Se   34  --   1.12622460E+02  3.02841729E+01 -8.07779489E-02  3.85194557E+00
  45   45   45     Ta   73  --   7.40437873E+01  6.76385339E+01 -3.89113229E-02  1.00957231E+01
  46   46   46     Ta   73  --   6.64526728E+01  7.04470521E+01  3.22643334E-01  1.00478198E+01
  47   47   47     Ta   73  --   6.40735081E+01  6.93923779E+01  2.47783636E+00  1.00056776E+01
  48   48   48     Ta   73  --   6.38303935E+01  6.68020688E+01  1.80252166E+00  1.00036512E+01
  49   49   49     Ta   73  --   6.40520430E+01  6.29504333E+01 -1.97524177E-02  1.00052867E+01
  50   50   50     Ta   73  --   6.37642619E+01  6.54588269E+01  2.54393920E-01  1.00007212E+01
  51   51   51     Ta   73  --   6.13581752E+01  7.91654106E+01 -2.13748298E+00  9.95617573E+00
  52   52   52     Ta   73  --   6.17299497E+01  6.68879634E+01  7.78893078E-01  9.96003861E+00
------------------------------------------------------------------------------------------------
  Sum                            4.98186183E+03  1.07834014E+03 -1.56215929E-10  3.67999995E+02
```

critic2 took 8.2 s, reading the grids included, with 16 threads (AMD EPYC).

The basins hold 368.000 of the cell's 368 valence electrons, and fill 738.24 of its 738.24 Å³. An atom's charge is the valence count that the calculation gives it, less the electrons N in its basin. Its radius is that of a sphere of the basin's volume.

The moments are sums of VASP's spin density in soft-edged spheres round the atoms, as large as can be without overlapping (radii O 0.55 Å). They miss the spin between the spheres, so they can lie below VASP's projected moments.

| Site | Atoms | Fractional position | Valence | N | Charge (e) | Volume (Å³) | Radius (Å) | Moment in a sphere (μB) |
| --- | --- | --- | --- | --- | --- | --- | --- | --- |
| Ta1 | 1 | 0.276 0.219 0.222 | 13 | 10.096 | +2.904 | 10.97 | 1.38 | 0.00 |
| Ta2 | 1 | 0.769 0.769 0.772 | 13 | 10.048 | +2.952 | 9.85 | 1.33 | 0.00 |
| Ta3 | 1 | 0.054 0.244 0.725 | 13 | 10.006 | +2.994 | 9.49 | 1.31 | 0.00 |
| Ta4 | 1 | 0.555 0.248 0.726 | 13 | 10.004 | +2.996 | 9.46 | 1.31 | 0.00 |
| Ta5 | 1 | 0.051 0.719 0.247 | 13 | 10.005 | +2.995 | 9.49 | 1.31 | 0.00 |
| Ta6 | 1 | 0.551 0.722 0.253 | 13 | 10.001 | +2.999 | 9.45 | 1.31 | 0.00 |
| Ta7 | 1 | 0.519 0.994 0.999 | 13 | 9.956 | +3.044 | 9.09 | 1.29 | 0.00 |
| Ta8 | 1 | 0.015 0.001 0.005 | 13 | 9.960 | +3.040 | 9.15 | 1.30 | 0.00 |
| Se1 | 1 | 0.151 0.460 0.462 | 6 | 3.132 | +2.868 | 8.18 | 1.25 | 0.00 |
| Se2 | 1 | 0.637 0.563 0.571 | 6 | 3.110 | +2.890 | 8.03 | 1.24 | 0.00 |
| Se3 | 1 | 0.312 0.512 0.025 | 6 | 3.849 | +2.151 | 15.72 | 1.55 | 0.00 |
| Se4 | 1 | 0.816 0.938 0.463 | 6 | 3.844 | +2.156 | 16.30 | 1.57 | 0.00 |
| Se5 | 1 | 0.309 0.021 0.517 | 6 | 3.844 | +2.156 | 15.72 | 1.55 | 0.00 |
| Se6 | 1 | 0.819 0.462 0.938 | 6 | 3.852 | +2.148 | 16.69 | 1.59 | 0.00 |
| O1 | 1 | 0.228 0.793 0.715 | 6 | 6.007 | -0.007 | 14.29 | 1.51 | +0.57 |
| O2 | 1 | 0.742 0.331 0.254 | 6 | 6.012 | -0.012 | 16.48 | 1.58 | -0.58 |
| O3 | 1 | 0.747 0.244 0.334 | 6 | 6.010 | -0.010 | 16.16 | 1.57 | -0.58 |
| O4 | 1 | 0.223 0.710 0.799 | 6 | 6.014 | -0.014 | 14.28 | 1.51 | +0.57 |
| O5 | 1 | 0.471 0.136 0.146 | 6 | 7.127 | -1.127 | 15.90 | 1.56 | 0.00 |
| O6 | 1 | 0.948 0.867 0.864 | 6 | 7.129 | -1.129 | 14.14 | 1.50 | 0.00 |
| O7 | 1 | 0.263 0.092 0.370 | 6 | 7.146 | -1.146 | 16.16 | 1.57 | 0.00 |
| O8 | 1 | 0.795 0.625 0.902 | 6 | 7.128 | -1.128 | 14.84 | 1.52 | 0.00 |
| O9 | 1 | 0.273 0.357 0.082 | 6 | 7.141 | -1.141 | 16.01 | 1.56 | 0.00 |
| O10 | 1 | 0.783 0.891 0.623 | 6 | 7.134 | -1.134 | 14.97 | 1.53 | 0.00 |
| O11 | 1 | 0.128 0.594 0.091 | 6 | 7.132 | -1.132 | 14.89 | 1.53 | 0.00 |
| O12 | 1 | 0.626 0.869 0.391 | 6 | 7.137 | -1.137 | 15.38 | 1.54 | 0.00 |
| O13 | 1 | 0.130 0.080 0.609 | 6 | 7.128 | -1.128 | 14.85 | 1.52 | 0.00 |
| O14 | 1 | 0.303 0.301 0.728 | 6 | 7.190 | -1.190 | 15.65 | 1.55 | 0.00 |
| O15 | 1 | 0.799 0.679 0.217 | 6 | 7.163 | -1.163 | 14.79 | 1.52 | 0.00 |
| O16 | 1 | 0.299 0.722 0.308 | 6 | 7.191 | -1.191 | 15.60 | 1.55 | 0.00 |
| O17 | 1 | 0.629 0.398 0.861 | 6 | 7.139 | -1.139 | 15.06 | 1.53 | 0.00 |
| O18 | 1 | 0.489 0.118 0.571 | 6 | 7.123 | -1.123 | 15.31 | 1.54 | 0.00 |
| O19 | 1 | 0.987 0.417 0.828 | 6 | 7.116 | -1.116 | 14.80 | 1.52 | 0.00 |
| O20 | 1 | 0.803 0.214 0.681 | 6 | 7.164 | -1.164 | 14.77 | 1.52 | 0.00 |
| O21 | 1 | 0.487 0.562 0.128 | 6 | 7.121 | -1.121 | 15.22 | 1.54 | 0.00 |
| O22 | 1 | 0.983 0.828 0.417 | 6 | 7.120 | -1.120 | 15.03 | 1.53 | 0.00 |
| O23 | 1 | 0.262 0.559 0.562 | 6 | 6.961 | -0.961 | 15.87 | 1.56 | 0.00 |
| O24 | 1 | 0.599 0.590 0.413 | 6 | 7.099 | -1.099 | 14.55 | 1.51 | 0.00 |
| O25 | 1 | 0.596 0.403 0.583 | 6 | 7.087 | -1.087 | 14.60 | 1.52 | 0.00 |
| O26 | 1 | 0.029 0.344 0.534 | 6 | 7.102 | -1.102 | 15.23 | 1.54 | 0.00 |
| O27 | 1 | 0.584 0.856 0.859 | 6 | 7.102 | -1.102 | 14.88 | 1.53 | 0.00 |
| O28 | 1 | 0.071 0.146 0.152 | 6 | 7.110 | -1.110 | 16.30 | 1.57 | 0.00 |
| O29 | 1 | 0.048 0.868 0.144 | 6 | 7.146 | -1.146 | 15.79 | 1.56 | 0.00 |
| O30 | 1 | 0.521 0.848 0.127 | 6 | 7.141 | -1.141 | 15.81 | 1.56 | 0.00 |
| O31 | 1 | 0.039 0.147 0.877 | 6 | 7.144 | -1.144 | 15.59 | 1.55 | 0.00 |
| O32 | 1 | 0.535 0.128 0.859 | 6 | 7.142 | -1.142 | 16.00 | 1.56 | 0.00 |
| O33 | 1 | 0.535 0.666 0.682 | 6 | 7.042 | -1.042 | 14.48 | 1.51 | 0.00 |
| O34 | 1 | 0.018 0.534 0.355 | 6 | 7.098 | -1.098 | 15.11 | 1.53 | 0.00 |
| O35 | 1 | 0.771 0.032 0.044 | 6 | 7.170 | -1.170 | 16.42 | 1.58 | 0.00 |
| O36 | 1 | 0.272 0.973 0.971 | 6 | 7.176 | -1.176 | 14.94 | 1.53 | 0.00 |
| O37 | 1 | 0.845 0.611 0.620 | 6 | 7.076 | -1.076 | 14.89 | 1.53 | 0.00 |
| O38 | 1 | 0.296 0.370 0.360 | 6 | 7.128 | -1.128 | 15.61 | 1.55 | 0.00 |

For an error bar the charges were found again in r²SCAN with lighter settings: 500 eV, a 2×1×1 mesh, a grid of 90×120×120 points and no rVV10.

```
* Integrated atomic properties
# Integrable properties 1 to 4
# Id   cp   ncp   Name  Z   mult     Volume            Pop             Lap          electrons
  1    1    1      O    8   --   9.65305164E+01  7.96568106E+00  3.49811320E-02  6.00488083E+00
  2    2    2      O    8   --   1.11037552E+02  7.92984147E+00 -1.20423068E-01  6.01137165E+00
  3    3    3      O    8   --   1.08662771E+02  8.04347550E+00 -2.30174529E-01  6.00819642E+00
  4    4    4      O    8   --   9.64494057E+01  8.14674333E+00 -1.03993027E-02  6.01639948E+00
  5    5    5      O    8   --   1.07099940E+02  9.03174335E+00  5.55236884E-01  7.12466628E+00
  6    6    6      O    8   --   9.52982645E+01  9.15010097E+00  5.13444549E-02  7.12727059E+00
  7    7    7      O    8   --   1.09139967E+02  9.11087308E+00  9.79585476E-02  7.14421649E+00
  8    8    8      O    8   --   1.00181318E+02  9.12607432E+00  4.00282519E-01  7.12668919E+00
  9    9    9      O    8   --   1.08101314E+02  9.11471182E+00  9.86555631E-02  7.13929424E+00
  10   10   10     O    8   --   1.00962547E+02  9.10665197E+00  1.15100771E-01  7.13138038E+00
  11   11   11     O    8   --   1.00449340E+02  9.09427126E+00  5.61319904E-02  7.13129143E+00
  12   12   12     O    8   --   1.03662601E+02  9.14985689E+00 -1.36098688E-01  7.13571228E+00
  13   13   13     O    8   --   1.00277241E+02  9.09708868E+00  1.01651399E-01  7.12747624E+00
  14   14   14     O    8   --   1.05567132E+02  9.16418909E+00  1.72302606E+00  7.18731944E+00
  15   15   15     O    8   --   9.97986543E+01  9.18420019E+00  1.72052245E-01  7.15945033E+00
  16   16   16     O    8   --   1.05194141E+02  9.27734738E+00  5.37476713E-01  7.18809480E+00
  17   17   17     O    8   --   1.01605445E+02  9.07742845E+00 -2.23251889E-01  7.13759968E+00
  18   18   18     O    8   --   1.03288286E+02  9.14265672E+00  4.80874003E-01  7.12170570E+00
  19   19   19     O    8   --   9.98400128E+01  9.13917808E+00  3.85046529E-02  7.11507298E+00
  20   20   20     O    8   --   9.97840604E+01  9.10606653E+00  1.67698120E+00  7.16175741E+00
  21   21   21     O    8   --   1.02590059E+02  9.07437449E+00 -4.20102956E-02  7.11989406E+00
  22   22   22     O    8   --   1.01353806E+02  9.07166957E+00 -5.79315891E-02  7.11844988E+00
  23   23   23     O    8   --   1.07044793E+02  8.90016823E+00 -1.71670788E-01  6.95839019E+00
  24   24   24     O    8   --   9.81251650E+01  9.11020514E+00 -3.18772983E-01  7.09871120E+00
  25   25   25     O    8   --   9.85302618E+01  9.06813546E+00  1.10510734E+00  7.08695184E+00
  26   26   26     O    8   --   1.02609888E+02  9.07039282E+00 -2.34533368E-03  7.10135473E+00
  27   27   27     O    8   --   1.00247649E+02  9.09083108E+00  3.95892488E-01  7.09989380E+00
  28   28   28     O    8   --   1.09698451E+02  9.03687256E+00 -2.56087152E-01  7.10779138E+00
  29   29   29     O    8   --   1.06440346E+02  9.13386543E+00 -7.24588212E-02  7.14621361E+00
  30   30   30     O    8   --   1.06592503E+02  9.23837158E+00  2.26547475E-01  7.14021448E+00
  31   31   31     O    8   --   1.05120499E+02  9.06935186E+00 -1.86387739E-01  7.14357981E+00
  32   32   32     O    8   --   1.07895103E+02  9.22385909E+00 -3.92603755E-01  7.14211091E+00
  33   33   33     O    8   --   9.75512741E+01  9.19826108E+00 -7.78141001E-02  7.03950151E+00
  34   34   34     O    8   --   1.01910074E+02  9.05740888E+00  5.95290768E-03  7.09793073E+00
  35   35   35     O    8   --   1.10455418E+02  9.12750687E+00  1.61574406E+00  7.17004525E+00
  36   36   36     O    8   --   1.00715880E+02  9.09153603E+00  1.80919271E+00  7.17477017E+00
  37   37   37     O    8   --   1.00434230E+02  9.04560380E+00 -3.64602544E-02  7.07474231E+00
  38   38   38     O    8   --   1.05187505E+02  9.09026897E+00 -5.80700333E-02  7.12693682E+00
  39   39   39     Se   34  --   5.53115059E+01  2.94674009E+01  4.93437572E-03  3.13858207E+00
  40   40   40     Se   34  --   5.42841659E+01  2.93943256E+01  9.41931844E-02  3.11579799E+00
  41   41   41     Se   34  --   1.06145134E+02  3.07372888E+01 -6.98500985E-02  3.84990311E+00
  42   42   42     Se   34  --   1.10226232E+02  3.01381477E+01 -3.28311043E-02  3.84633258E+00
  43   43   43     Se   34  --   1.06081977E+02  3.03901534E+01  1.01227959E-02  3.84542550E+00
  44   44   44     Se   34  --   1.12548116E+02  3.01707809E+01 -6.05019626E-02  3.85312722E+00
  45   45   45     Ta   73  --   7.43405588E+01  6.54943186E+01 -1.56133494E-01  1.01019529E+01
  46   46   46     Ta   73  --   6.67244446E+01  6.67218826E+01  1.16677749E-01  1.00526215E+01
  47   47   47     Ta   73  --   6.42927775E+01  7.54262906E+01 -8.64510511E-01  1.00084287E+01
  48   48   48     Ta   73  --   6.40759919E+01  7.89619386E+01 -4.06188954E+00  1.00072868E+01
  49   49   49     Ta   73  --   6.42736909E+01  6.32911135E+01 -4.38948275E-01  1.00079565E+01
  50   50   50     Ta   73  --   6.39983912E+01  6.28504472E+01 -2.55538634E-01  1.00045411E+01
  51   51   51     Ta   73  --   6.15920265E+01  6.84289737E+01 -2.82941477E+00  9.95827425E+00
  52   52   52     Ta   73  --   6.19461732E+01  6.37530382E+01 -3.96275353E-01  9.96192740E+00
  53    --   --    ??   --  --   1.51632949E-01  1.47388571E-04  5.67786082E-03  1.47174601E-04
  54    --   --    ??   --  --   4.35598871E-01  3.61795685E-04  2.85529823E-02  3.61212283E-04
------------------------------------------------------------------------------------------------
  Sum                            4.98186183E+03  1.06708347E+03 -2.87622738E-11  3.67999994E+02
```

critic2 took 4.7 s, reading the grids included, with 16 threads (AMD EPYC).

Then they were found with those settings in the hybrid HSE06.

```
       N       E                     dE             d eps       ncg     rms          rms(c)
DAV:   1    -0.514554239567E+03   -0.51455E+03   -0.10266E+01  1920   0.112E+01    0.226E+02
DAV:   2    -0.514708406728E+03   -0.15417E+00   -0.14513E+00  2976   0.404E+00    0.310E+02
DAV:   3    -0.514679068751E+03    0.29338E-01   -0.79316E-02  2720   0.973E-01    0.262E+02
DAV:   4    -0.514672200800E+03    0.68680E-02   -0.28877E-02  2288   0.454E-01    0.209E+02
DAV:   5    -0.514673412464E+03   -0.12117E-02   -0.10629E-02  2104   0.316E-01    0.167E+02
DAV:   6    -0.514675378323E+03   -0.19659E-02   -0.43373E-03  1592   0.231E-01    0.132E+02
DAV:   7    -0.514677290589E+03   -0.19123E-02   -0.30341E-03  1344   0.200E-01    0.104E+02
DAV:   8    -0.514678846911E+03   -0.15563E-02   -0.20921E-03  1216   0.168E-01    0.843E+01
DAV:   9    -0.514679981219E+03   -0.11343E-02   -0.11888E-03  1056   0.144E-01    0.674E+01
DAV:  10    -0.514680748126E+03   -0.76691E-03   -0.71140E-04   960   0.145E-01    0.525E+01
DAV:  11    -0.514681258336E+03   -0.51021E-03   -0.65535E-04   960   0.135E-01    0.416E+01
DAV:  12    -0.514681607617E+03   -0.34928E-03   -0.58283E-04   960   0.135E-01    0.331E+01
DAV:  13    -0.514681901267E+03   -0.29365E-03   -0.97670E-04  1024   0.121E-01    0.290E+01
DAV:  14    -0.514682103675E+03   -0.20241E-03   -0.32539E-04   960   0.100E-01
   1 F= -.51468210E+03 E0= -.51468210E+03  d E =-.553168E-34  mag=     0.0000
```

```
* Integrated atomic properties
# Integrable properties 1 to 4
# Id   cp   ncp   Name  Z   mult     Volume            Pop             Lap          electrons
  1    1    1      O    8   --   9.67080628E+01  7.96537128E+00  5.18725635E-02  6.00475288E+00
  2    2    2      O    8   --   1.11367646E+02  7.92966829E+00 -1.19843039E-01  6.01131848E+00
  3    3    3      O    8   --   1.08965669E+02  8.04326583E+00 -2.36844376E-01  6.00813783E+00
  4    4    4      O    8   --   9.66251776E+01  8.14686044E+00  1.49498451E-03  6.01676371E+00
  5    5    5      O    8   --   1.07271044E+02  9.05030666E+00  5.92538579E-01  7.14305568E+00
  6    6    6      O    8   --   9.54662996E+01  9.16986534E+00 -4.73019804E-03  7.14682268E+00
  7    7    7      O    8   --   1.09389451E+02  9.12866203E+00  1.31822543E-01  7.16174473E+00
  8    8    8      O    8   --   1.00379890E+02  9.14323286E+00  3.98727351E-01  7.14354946E+00
  9    9    9      O    8   --   1.08314781E+02  9.13204379E+00  8.57168303E-02  7.15636213E+00
  10   10   10     O    8   --   1.01157889E+02  9.12404974E+00  1.30647287E-01  7.14847010E+00
  11   11   11     O    8   --   1.00774758E+02  9.11384568E+00  3.74955032E-02  7.15051016E+00
  12   12   12     O    8   --   1.04047567E+02  9.16913797E+00 -1.47793916E-01  7.15471849E+00
  13   13   13     O    8   --   1.00572108E+02  9.11623214E+00  1.48136598E-01  7.14627768E+00
  14   14   14     O    8   --   1.05878330E+02  9.18607024E+00  1.81460798E+00  7.20886590E+00
  15   15   15     O    8   --   1.00016689E+02  9.20678694E+00  1.82488440E-01  7.18167241E+00
  16   16   16     O    8   --   1.05504017E+02  9.29927756E+00  5.35386643E-01  7.20972954E+00
  17   17   17     O    8   --   1.01985357E+02  9.09685627E+00 -2.42266961E-01  7.15670093E+00
  18   18   18     O    8   --   1.03650609E+02  9.16213617E+00  4.99016996E-01  7.14089010E+00
  19   19   19     O    8   --   1.00193010E+02  9.15862427E+00  6.56399857E-02  7.13423628E+00
  20   20   20     O    8   --   1.00016420E+02  9.12862924E+00  1.74608148E+00  7.18392404E+00
  21   21   21     O    8   --   1.02953915E+02  9.09394081E+00 -1.31122317E-02  7.13913544E+00
  22   22   22     O    8   --   1.01720349E+02  9.09107207E+00 -6.81271579E-02  7.13753554E+00
  23   23   23     O    8   --   1.07212504E+02  8.91115274E+00 -1.53342124E-01  6.96895965E+00
  24   24   24     O    8   --   9.82182085E+01  9.12212738E+00 -3.19078515E-01  7.11021408E+00
  25   25   25     O    8   --   9.86312209E+01  9.07984984E+00  1.05704685E+00  7.09826097E+00
  26   26   26     O    8   --   1.02729177E+02  9.08161955E+00 -7.17013338E-03  7.11216098E+00
  27   27   27     O    8   --   1.00443348E+02  9.11053334E+00  2.80334880E-01  7.11935072E+00
  28   28   28     O    8   --   1.09932757E+02  9.05591062E+00 -2.61247806E-01  7.12662081E+00
  29   29   29     O    8   --   1.06608490E+02  9.15209049E+00 -7.62232145E-02  7.16427565E+00
  30   30   30     O    8   --   1.06772758E+02  9.25640906E+00  2.48860206E-01  7.15813874E+00
  31   31   31     O    8   --   1.05274028E+02  9.08771623E+00 -1.83735807E-01  7.16173734E+00
  32   32   32     O    8   --   1.08061927E+02  9.24181170E+00 -3.26151137E-01  7.15993903E+00
  33   33   33     O    8   --   9.76878626E+01  9.21007099E+00 -7.25314970E-02  7.05101779E+00
  34   34   34     O    8   --   1.02027544E+02  9.06860328E+00  7.76386962E-03  7.10869680E+00
  35   35   35     O    8   --   1.10722821E+02  9.14803010E+00  1.61781576E+00  7.19045103E+00
  36   36   36     O    8   --   1.00909390E+02  9.11209287E+00  1.82607664E+00  7.19525352E+00
  37   37   37     O    8   --   1.00690051E+02  9.05732437E+00 -4.44248279E-02  7.08611534E+00
  38   38   38     O    8   --   1.05401400E+02  9.10369950E+00 -7.45255562E-02  7.13994959E+00
  39   39   39     Se   34  --   5.45687835E+01  2.94363270E+01  5.16158231E-03  3.10815048E+00
  40   40   40     Se   34  --   5.35330885E+01  2.93619339E+01  9.55323732E-02  3.08416146E+00
  41   41   41     Se   34  --   1.05125863E+02  3.06973776E+01 -5.98070066E-02  3.81103245E+00
  42   42   42     Se   34  --   1.09256774E+02  3.00986043E+01 -3.55472118E-02  3.80783426E+00
  43   43   43     Se   34  --   1.05052831E+02  3.03504621E+01  4.39638433E-03  3.80660619E+00
  44   44   44     Se   34  --   1.11583162E+02  3.01314988E+01 -9.34886272E-02  3.81489179E+00
  45   45   45     Ta   73  --   7.35666503E+01  6.54458450E+01 -1.64265312E-01  1.00538539E+01
  46   46   46     Ta   73  --   6.62526712E+01  6.66732436E+01  1.17919939E-01  1.00044048E+01
  47   47   47     Ta   73  --   6.39200016E+01  7.53791575E+01 -9.16987473E-01  9.96146136E+00
  48   48   48     Ta   73  --   6.37062586E+01  7.89151271E+01 -4.14122693E+00  9.96064415E+00
  49   49   49     Ta   73  --   6.39020658E+01  6.32436848E+01 -4.41812018E-01  9.96101423E+00
  50   50   50     Ta   73  --   6.36239120E+01  6.28032083E+01 -2.52509808E-01  9.95774218E+00
  51   51   51     Ta   73  --   6.12692928E+01  6.83844240E+01 -2.85600955E+00  9.91405333E+00
  52   52   52     Ta   73  --   6.16224834E+01  6.37080139E+01 -3.88304978E-01  9.91735652E+00
  53    --   --    ??   --  --   1.38634789E-01  1.22483508E-04 -1.47447319E-03  1.23329599E-04
  54    --   --    ??   --  --   4.56832823E-01  3.45045871E-04  1.99996322E-02  3.47768567E-04
------------------------------------------------------------------------------------------------
  Sum                            4.98186183E+03  1.06708435E+03 -3.78264677E-11  3.67999994E+02
```

The error bar is the root of the sum of the squares of the two changes in each element's mean. It covers the settings and the choice between these two functionals, and not the choice of how to divide space.

| Element | First run (e) | Lighter settings (e) | HSE06 (e) | ± |
| --- | --- | --- | --- | --- |
| Ta | +2.991 | +2.987 | +3.034 | 0.047 |
| Se | +2.395 | +2.392 | +2.428 | 0.036 |
| O | -1.008 | -1.007 | -1.022 | 0.016 |

Hirshfeld's rule divides space otherwise. It shares the density at each point among the atoms in proportion to their free, neutral densities, and usually gives smaller charges. Here it was applied to the smooth valence density of the first run.

```
* Integrated atomic properties
# Integrable properties 1 to 4
# Id   cp   ncp   Name  Z   mult     Volume            Pop             Lap          electrons
  1    1    1      O    8   --   8.77968211E+01  7.97740884E+00 -2.29911273E-01  5.96672809E+00
  2    2    2      O    8   --   1.00896225E+02  7.94082479E+00 -1.84028696E-01  5.97418283E+00
  3    3    3      O    8   --   9.96474165E+01  8.01323329E+00 -2.06709509E-01  5.97373398E+00
  4    4    4      O    8   --   8.75860173E+01  8.02194811E+00 -2.44155170E-01  5.96732540E+00
  5    5    5      O    8   --   6.65785756E+01  8.33510976E+00 -2.11148007E+00  6.29787711E+00
  6    6    6      O    8   --   6.02183672E+01  8.28711510E+00 -2.14822404E+00  6.29491010E+00
  7    7    7      O    8   --   6.65630679E+01  8.23883979E+00 -2.22666525E+00  6.24202570E+00
  8    8    8      O    8   --   6.39850244E+01  8.43800433E+00 -2.23416058E+00  6.23109497E+00
  9    9    9      O    8   --   6.63963580E+01  8.22641765E+00 -2.21703145E+00  6.23941379E+00
  10   10   10     O    8   --   6.40378816E+01  8.21878268E+00 -2.21266176E+00  6.23395686E+00
  11   11   11     O    8   --   6.42735489E+01  8.27229138E+00 -2.23644568E+00  6.24578856E+00
  12   12   12     O    8   --   6.53030105E+01  8.26522165E+00 -2.23525715E+00  6.24865674E+00
  13   13   13     O    8   --   6.44769728E+01  8.25938439E+00 -2.22262053E+00  6.24329863E+00
  14   14   14     O    8   --   6.46849134E+01  8.34310344E+00 -2.18788045E+00  6.33960024E+00
  15   15   15     O    8   --   6.28185363E+01  8.35245099E+00 -2.15583134E+00  6.32882886E+00
  16   16   16     O    8   --   6.46127896E+01  8.35984609E+00 -2.19019464E+00  6.34086068E+00
  17   17   17     O    8   --   6.44493536E+01  8.33963576E+00 -2.25203304E+00  6.24989767E+00
  18   18   18     O    8   --   6.62074427E+01  8.31780616E+00 -2.20765620E+00  6.24340974E+00
  19   19   19     O    8   --   6.62195319E+01  8.25978879E+00 -2.17395757E+00  6.24132067E+00
  20   20   20     O    8   --   6.28246640E+01  8.36551408E+00 -2.15477724E+00  6.32988042E+00
  21   21   21     O    8   --   6.64078433E+01  8.24000885E+00 -2.18867146E+00  6.24339300E+00
  22   22   22     O    8   --   6.65708585E+01  8.33740364E+00 -2.19378064E+00  6.24198665E+00
  23   23   23     O    8   --   7.78676903E+01  8.26263198E+00 -1.48579264E+00  6.24184382E+00
  24   24   24     O    8   --   6.56955552E+01  8.22938493E+00 -2.06735357E+00  6.21819561E+00
  25   25   25     O    8   --   6.67596565E+01  8.27012201E+00 -2.04356123E+00  6.21668390E+00
  26   26   26     O    8   --   6.84750746E+01  8.28827739E+00 -2.04569856E+00  6.24208548E+00
  27   27   27     O    8   --   6.30043778E+01  8.30572927E+00 -2.11371426E+00  6.28285744E+00
  28   28   28     O    8   --   6.84178466E+01  8.34685477E+00 -2.07799504E+00  6.29376816E+00
  29   29   29     O    8   --   6.31781708E+01  8.40210966E+00 -2.22006439E+00  6.29597666E+00
  30   30   30     O    8   --   6.31050017E+01  8.33983814E+00 -2.20840282E+00  6.29112042E+00
  31   31   31     O    8   --   6.28793141E+01  8.35205788E+00 -2.20455155E+00  6.29549325E+00
  32   32   32     O    8   --   6.34729038E+01  8.27668098E+00 -2.20083221E+00  6.29124975E+00
  33   33   33     O    8   --   6.82683513E+01  8.34912601E+00 -1.88897191E+00  6.22672363E+00
  34   34   34     O    8   --   6.83176401E+01  8.36114137E+00 -2.04555433E+00  6.24174341E+00
  35   35   35     O    8   --   6.60618359E+01  8.29778560E+00 -2.17204284E+00  6.32070956E+00
  36   36   36     O    8   --   6.18046150E+01  8.34764503E+00 -2.19914705E+00  6.32091224E+00
  37   37   37     O    8   --   6.94297648E+01  8.28429037E+00 -1.99186615E+00  6.24601703E+00
  38   38   38     O    8   --   6.69510624E+01  8.33752260E+00 -2.18427263E+00  6.24348407E+00
  39   39   39     Se   34  --   1.30229040E+02  3.17953663E+01  4.67459450E+00  5.43641301E+00
  40   40   40     Se   34  --   1.25409700E+02  3.53841619E+01  4.66174016E+00  5.41793496E+00
  41   41   41     Se   34  --   1.64310096E+02  3.18987811E+01  3.53028519E+00  5.42813878E+00
  42   42   42     Se   34  --   1.65771563E+02  3.42331201E+01  3.51513655E+00  5.42040260E+00
  43   43   43     Se   34  --   1.65055203E+02  3.18772334E+01  3.54763294E+00  5.42636353E+00
  44   44   44     Se   34  --   1.66687303E+02  3.18063551E+01  3.51530847E+00  5.42248298E+00
  45   45   45     Ta   73  --   2.05117536E+02  6.97859231E+01  5.86189396E+00  1.22763912E+01
  46   46   46     Ta   73  --   1.80104058E+02  7.26770959E+01  6.25025943E+00  1.23062142E+01
  47   47   47     Ta   73  --   1.77423260E+02  7.16823058E+01  6.32647261E+00  1.23244805E+01
  48   48   48     Ta   73  --   1.79900539E+02  6.90907230E+01  6.34480657E+00  1.23221016E+01
  49   49   49     Ta   73  --   1.78221034E+02  6.52418113E+01  6.34834962E+00  1.23255184E+01
  50   50   50     Ta   73  --   1.79945950E+02  6.77479927E+01  6.35490035E+00  1.23198032E+01
  51   51   51     Ta   73  --   1.79744005E+02  8.14688482E+01  6.31165771E+00  1.22928547E+01
  52   52   52     Ta   73  --   1.77698460E+02  6.91890833E+01  6.32091684E+00  1.22938598E+01
------------------------------------------------------------------------------------------------
  Sum                            4.98186183E+03  1.07834014E+03  1.07989351E-09  3.67999995E+02
```

critic2 took 13.4 s, reading the grids included, with 16 threads (AMD EPYC).

| Element | Valence | Mean N | Hirshfeld charge (e) | Bader charge (e) |
| --- | --- | --- | --- | --- |
| Ta | 13 | 12.308 | +0.692 | +2.991 |
| Se | 6 | 5.425 | +0.575 | +2.395 |
| O | 6 | 6.236 | -0.237 | -1.008 |

The nominal charges are oxidation states that were assumed with the composition, and not calculated, so they need not be this structure's. Against them the mean Bader charges are Ta +2.99 for +5 (60%), Se +2.39 for +6 (40%) and O -1.01 for -2 (50%).

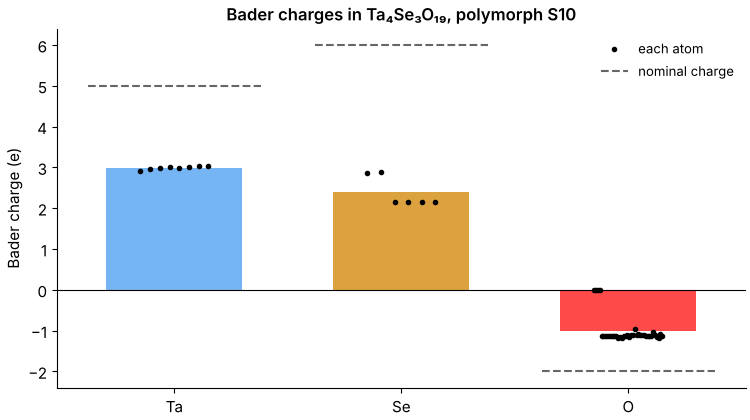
The Bader charge of each atom (dots) and each element's mean (bars), with the assumed nominal charges (dashed).

Neighbours are pairs with no third atom in the sphere that they span, and within 1.2 times either atom's nearest distance, with each distance scaled by the two covalent radii. A contact with under a fifth of the density of the densest one between the same elements is left out, as is one whose line dips twice. Along each pair's straight line the density of all electrons was interpolated, and its least value found. That lies close to the bond critical point of an unbent bond. It is low where closed shells touch, and higher where electrons are shared. Its place divides the distance into two radii.

| Pair | Distance (Å) | In the cell | Least density (e/Å³) | First radius (Å) | Second radius (Å) |
| --- | --- | --- | --- | --- | --- |
| O1–O4 | 1.204 | 1 | 3.769 | 0.60 | 0.60 |
| O2–O3 | 1.208 | 1 | 3.734 | 0.60 | 0.60 |
| Se1–O23 | 1.592 | 1 | 1.815 | 0.76 | 0.83 |
| Se2–O24 | 1.627 | 1 | 1.668 | 0.78 | 0.85 |
| Se2–O25 | 1.629 | 1 | 1.666 | 0.78 | 0.85 |
| Se1–O26 | 1.655 | 1 | 1.594 | 0.79 | 0.86 |
| Se1–O34 | 1.656 | 1 | 1.594 | 0.79 | 0.86 |
| Se2–O33 | 1.660 | 1 | 1.600 | 0.80 | 0.86 |
| Se2–O37 | 1.688 | 1 | 1.507 | 0.81 | 0.88 |
| Se3–O9 | 1.693 | 1 | 1.431 | 0.81 | 0.88 |
| Se6–O8 | 1.693 | 1 | 1.433 | 0.81 | 0.88 |
| Se5–O7 | 1.695 | 1 | 1.419 | 0.81 | 0.88 |
| Se4–O10 | 1.696 | 1 | 1.419 | 0.81 | 0.88 |
| Se4–O22 | 1.709 | 1 | 1.395 | 0.82 | 0.89 |
| Se5–O13 | 1.710 | 1 | 1.387 | 0.82 | 0.89 |
| Se4–O12 | 1.711 | 1 | 1.383 | 0.82 | 0.89 |
| Se6–O19 | 1.711 | 1 | 1.391 | 0.82 | 0.89 |
| Se3–O21 | 1.712 | 1 | 1.384 | 0.82 | 0.89 |
| Se5–O18 | 1.712 | 1 | 1.383 | 0.82 | 0.89 |
| Se1–O38 | 1.714 | 1 | 1.390 | 0.82 | 0.89 |
| Se3–O11 | 1.714 | 1 | 1.373 | 0.82 | 0.89 |
| Se6–O17 | 1.715 | 1 | 1.372 | 0.82 | 0.89 |
| Ta1–O28 | 1.807 | 1 | 1.403 | 0.96 | 0.85 |
| Ta1–O5 | 1.823 | 1 | 1.345 | 0.97 | 0.86 |
| Ta2–O27 | 1.828 | 1 | 1.316 | 0.97 | 0.86 |
| Ta4–O32 | 1.833 | 1 | 1.275 | 0.97 | 0.86 |
| Ta6–O30 | 1.833 | 1 | 1.275 | 0.97 | 0.86 |
| Ta3–O31 | 1.841 | 1 | 1.252 | 0.98 | 0.87 |
| Ta5–O29 | 1.843 | 1 | 1.244 | 0.98 | 0.87 |
| Ta2–O6 | 1.858 | 1 | 1.208 | 0.98 | 0.87 |
| Ta7–O36 | 1.877 | 1 | 1.143 | 0.99 | 0.88 |
| Ta8–O35 | 1.883 | 1 | 1.126 | 1.00 | 0.89 |
| Ta4–O20 | 1.931 | 1 | 1.000 | 1.02 | 0.91 |
| Ta6–O15 | 1.934 | 1 | 0.997 | 1.03 | 0.91 |
| Ta5–O15 | 1.935 | 1 | 0.991 | 1.03 | 0.91 |
| Ta3–O20 | 1.937 | 1 | 0.987 | 1.03 | 0.91 |
| Ta3–O14 | 1.942 | 1 | 0.977 | 1.03 | 0.91 |
| Ta5–O16 | 1.945 | 1 | 0.971 | 1.03 | 0.91 |
| Ta8–O6 | 1.952 | 1 | 0.937 | 1.03 | 0.92 |
| Ta4–O14 | 1.953 | 1 | 0.950 | 1.04 | 0.92 |
| Ta6–O16 | 1.953 | 1 | 0.950 | 1.04 | 0.92 |
| Ta7–O35 | 1.958 | 1 | 0.933 | 1.04 | 0.92 |
| Ta8–O36 | 1.960 | 1 | 0.930 | 1.04 | 0.92 |
| Ta2–O10 | 1.974 | 1 | 0.837 | 1.05 | 0.93 |
| Ta7–O27 | 1.975 | 1 | 0.879 | 1.05 | 0.93 |
| Ta7–O30 | 1.977 | 1 | 0.877 | 1.05 | 0.93 |
| Ta7–O32 | 1.981 | 1 | 0.871 | 1.05 | 0.93 |
| Ta8–O29 | 1.984 | 1 | 0.866 | 1.05 | 0.93 |
| Ta2–O8 | 1.985 | 1 | 0.823 | 1.05 | 0.93 |
| Ta8–O31 | 1.986 | 1 | 0.862 | 1.05 | 0.93 |
| Ta1–O38 | 1.990 | 1 | 0.839 | 1.05 | 0.94 |
| Ta1–O7 | 1.995 | 1 | 0.790 | 1.06 | 0.94 |
| Ta1–O9 | 2.007 | 1 | 0.774 | 1.06 | 0.94 |
| Ta7–O5 | 2.018 | 1 | 0.793 | 1.05 | 0.97 |
| Ta4–O18 | 2.027 | 1 | 0.762 | 1.07 | 0.95 |
| Ta6–O21 | 2.027 | 1 | 0.764 | 1.05 | 0.97 |
| Ta5–O11 | 2.029 | 1 | 0.755 | 1.08 | 0.95 |
| Ta4–O17 | 2.030 | 1 | 0.755 | 1.06 | 0.97 |
| Ta3–O19 | 2.035 | 1 | 0.750 | 1.06 | 0.98 |
| Ta3–O13 | 2.035 | 1 | 0.748 | 1.08 | 0.96 |
| Ta6–O12 | 2.035 | 1 | 0.744 | 1.06 | 0.98 |
| Ta5–O22 | 2.038 | 1 | 0.742 | 1.06 | 0.98 |
| Ta8–O28 | 2.045 | 1 | 0.740 | 1.06 | 0.98 |
| Ta6–O24 | 2.154 | 1 | 0.523 | 1.12 | 1.03 |
| Ta4–O25 | 2.174 | 1 | 0.508 | 1.13 | 1.04 |
| Ta2–O33 | 2.182 | 1 | 0.560 | 1.13 | 1.05 |
| Ta5–O34 | 2.194 | 1 | 0.500 | 1.14 | 1.05 |
| Ta3–O26 | 2.197 | 1 | 0.493 | 1.14 | 1.05 |
| Ta2–O37 | 2.208 | 1 | 0.538 | 1.15 | 1.06 |

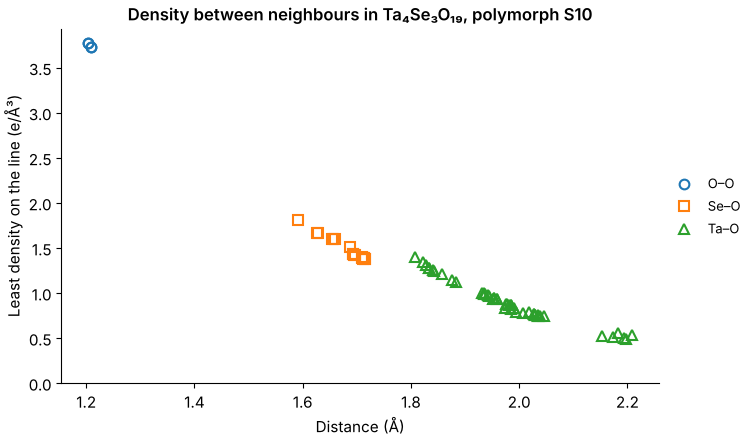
The least electron density on the straight line between each pair of neighbours, against their distance.

This is the density in e/Å³ along the densest contact of each pair of elements, against the share of the way from the first atom to the second.

| Share | O–O, 1.20 Å | Se–O, 1.59 Å | Ta–O, 1.81 Å |
| --- | --- | --- | --- |
| 0.15 | 15.4 | 87.5 | 134 |
| 0.20 | 7.25 | 41.8 | 41.8 |
| 0.25 | 5.62 | 17.1 | 16.1 |
| 0.30 | 4.94 | 7.08 | 8.26 |
| 0.35 | 4.44 | 3.46 | 4.72 |
| 0.40 | 4.07 | 2.23 | 2.84 |
| 0.45 | 3.85 | 1.86 | 1.87 |
| 0.50 | 3.77 | 1.83 | 1.47 |
| 0.55 | 3.85 | 1.97 | 1.42 |
| 0.60 | 4.07 | 2.24 | 1.65 |
| 0.65 | 4.44 | 2.67 | 2.13 |
| 0.70 | 4.94 | 3.29 | 2.89 |
| 0.75 | 5.61 | 4.09 | 4 |
| 0.80 | 7.28 | 5.04 | 5.45 |
| 0.85 | 15.4 | 7.15 | 7.34 |

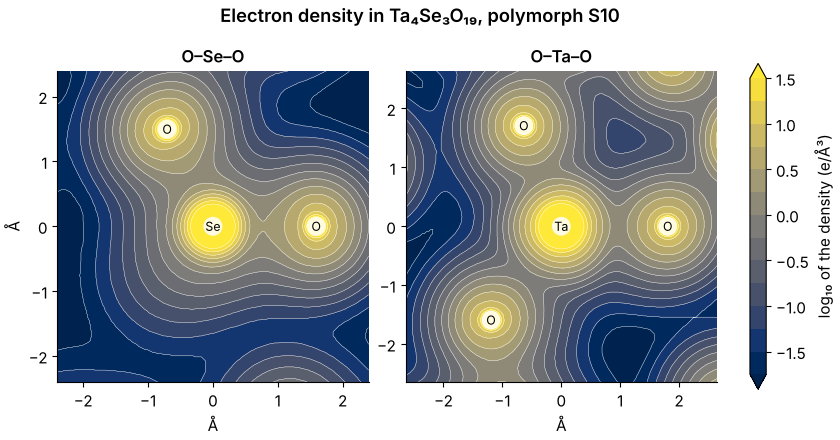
The density of all electrons in planes through O–Se–O and O–Ta–O, with contours a quarter of a decade apart. Atoms within 0.35 Å of a plane are labelled.

The electron localisation function, ELF, is near 1 where electrons pair, 0.5 in a uniform gas, and near 0 between closed shells. It was found from the smooth valence orbitals, as the mean of the two spins', on a grid of 48×60×60 points, so it is only qualitative near a nucleus, and means nothing inside the cores. These are its values along the same lines.

| Share | O–O | Se–O | Ta–O |
| --- | --- | --- | --- |
| 0.25 | 0.47 | 0.69 | 0.83 |
| 0.30 | 0.58 | 0.74 | 0.80 |
| 0.35 | 0.68 | 0.77 | 0.70 |
| 0.40 | 0.76 | 0.79 | 0.53 |
| 0.45 | 0.80 | 0.78 | 0.36 |
| 0.50 | 0.82 | 0.78 | 0.30 |
| 0.55 | 0.80 | 0.77 | 0.41 |
| 0.60 | 0.76 | 0.75 | 0.61 |
| 0.65 | 0.68 | 0.72 | 0.76 |
| 0.70 | 0.58 | 0.66 | 0.81 |
| 0.75 | 0.47 | 0.57 | 0.78 |

| Pair | Mean ELF where the density is least |
| --- | --- |
| O–O | 0.82 |
| Se–O | 0.76 |
| Ta–O | 0.25 |

Its maxima above 0.6 that lie over 0.45 Å from every nucleus mark bonding pairs, lone pairs, or the closed outer shell of an anion or a cation. One this close to a heavy atom can lie inside its core. In a void with almost no density the function is unreliable. Those over 0.5 Å beyond the nearest atom's covalent radius aren't listed. This is the highest beside each site.

| Nearest site | ELF | Fractional position | Distance (Å) | Next nearest | Its distance (Å) |
| --- | --- | --- | --- | --- | --- |
| Se5 | 0.99 | 0.312 0.933 0.517 | 0.87 | O13 | 2.17 |
| Se3 | 0.99 | 0.333 0.517 0.933 | 0.93 | O9 | 2.27 |
| Se4 | 0.99 | 0.833 0.017 0.450 | 0.81 | O12 | 2.18 |
| Se6 | 0.99 | 0.833 0.450 0.017 | 0.80 | O8 | 2.15 |
| O33 | 0.90 | 0.458 0.667 0.683 | 0.57 | Se2 | 2.00 |
| O4 | 0.90 | 0.271 0.667 0.800 | 0.57 | O1 | 1.59 |
| O1 | 0.90 | 0.271 0.783 0.667 | 0.58 | O4 | 1.58 |
| O3 | 0.90 | 0.812 0.217 0.350 | 0.58 | O2 | 1.61 |
| O2 | 0.90 | 0.708 0.383 0.267 | 0.59 | O3 | 1.60 |
| O37 | 0.89 | 0.896 0.567 0.617 | 0.58 | Se2 | 1.98 |
| O26 | 0.89 | 0.958 0.333 0.500 | 0.63 | Se1 | 1.95 |
| O34 | 0.89 | 0.938 0.517 0.367 | 0.63 | Se1 | 1.95 |
| O25 | 0.89 | 0.562 0.383 0.533 | 0.58 | Se2 | 1.89 |
| O23 | 0.89 | 0.250 0.617 0.550 | 0.60 | Se1 | 1.89 |
| O24 | 0.88 | 0.604 0.533 0.383 | 0.63 | Se2 | 1.89 |
| O13 | 0.88 | 0.083 0.033 0.617 | 0.58 | Se5 | 1.95 |
| O38 | 0.88 | 0.333 0.417 0.333 | 0.61 | Se1 | 1.90 |
| O19 | 0.88 | 0.000 0.467 0.800 | 0.58 | Se6 | 1.93 |
| O21 | 0.88 | 0.542 0.517 0.117 | 0.61 | Se3 | 1.94 |
| O18 | 0.88 | 0.542 0.100 0.533 | 0.57 | Se5 | 1.90 |
| O22 | 0.88 | 0.000 0.800 0.467 | 0.59 | Se4 | 1.95 |
| O12 | 0.88 | 0.583 0.917 0.383 | 0.58 | Se4 | 1.91 |
| O9 | 0.88 | 0.271 0.317 0.033 | 0.61 | Se3 | 1.97 |
| O8 | 0.88 | 0.833 0.650 0.950 | 0.60 | Se6 | 1.87 |
| O11 | 0.88 | 0.104 0.633 0.050 | 0.60 | Se3 | 1.98 |
| O17 | 0.88 | 0.562 0.400 0.900 | 0.63 | Se6 | 2.03 |
| O7 | 0.88 | 0.229 0.050 0.333 | 0.60 | Se5 | 1.96 |
| O10 | 0.88 | 0.771 0.950 0.650 | 0.64 | Se4 | 1.89 |
| Ta1 | 0.87 | 0.333 0.233 0.250 | 0.53 | O38 | 1.73 |
| Ta2 | 0.87 | 0.771 0.817 0.767 | 0.48 | O10 | 1.65 |
| Ta4 | 0.87 | 0.562 0.200 0.717 | 0.49 | O32 | 1.63 |
| O5 | 0.87 | 0.542 0.150 0.167 | 0.58 | Ta1 | 2.16 |
| Ta6 | 0.86 | 0.521 0.700 0.217 | 0.47 | O21 | 1.62 |
| Ta3 | 0.86 | 0.062 0.267 0.767 | 0.47 | O31 | 1.67 |
| Ta5 | 0.86 | 0.042 0.700 0.200 | 0.50 | O11 | 1.62 |
| Ta8 | 0.86 | 0.000 0.967 0.033 | 0.47 | O29 | 1.56 |
| O27 | 0.86 | 0.500 0.850 0.850 | 0.64 | Ta7 | 2.02 |
| O28 | 0.86 | 0.000 0.167 0.167 | 0.59 | Ta1 | 2.18 |
| Ta7 | 0.86 | 0.500 0.033 0.983 | 0.45 | O32 | 1.61 |
| O35 | 0.85 | 0.708 0.067 0.050 | 0.59 | Ta7 | 1.64 |
| O6 | 0.85 | 0.021 0.883 0.883 | 0.60 | Ta8 | 1.65 |
| O36 | 0.85 | 0.208 0.967 0.933 | 0.60 | Ta8 | 1.64 |
| O16 | 0.85 | 0.312 0.683 0.350 | 0.59 | Ta6 | 2.07 |
| O20 | 0.85 | 0.750 0.217 0.633 | 0.61 | Ta4 | 1.75 |
| O31 | 0.85 | 0.042 0.133 0.933 | 0.59 | Ta8 | 1.54 |
| O15 | 0.85 | 0.750 0.633 0.233 | 0.61 | Ta6 | 1.74 |
| O29 | 0.85 | 0.062 0.917 0.117 | 0.58 | Ta8 | 1.47 |
| O14 | 0.85 | 0.333 0.350 0.700 | 0.61 | Ta4 | 1.97 |
| O32 | 0.85 | 0.521 0.117 0.917 | 0.60 | Ta7 | 1.50 |
| O30 | 0.85 | 0.479 0.900 0.117 | 0.62 | Ta7 | 1.56 |
| Se2 | 0.81 | 0.583 0.600 0.617 | 0.70 | O33 | 0.97 |
| Se1 | 0.79 | 0.104 0.500 0.417 | 0.71 | O34 | 0.96 |

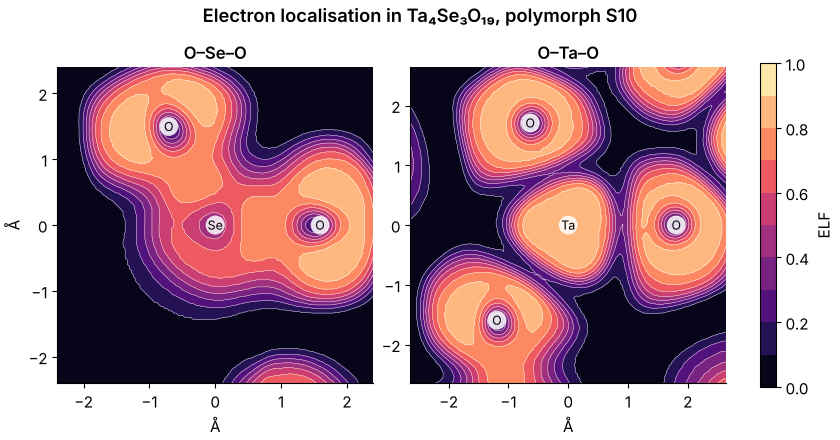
The electron localisation function of the valence electrons in planes through O–Se–O and O–Ta–O. Atoms within 0.35 Å of a plane are labelled, and values inside their cores mean nothing. Any specks or ragged edges where the density is low are numerical noise.

VASP averages an electron's electrostatic energy in the smooth density over a small sphere round each nucleus. Between atoms of one element, a lower energy tends to bind the core electrons more tightly. It isn't a core level, which also feels exchange and correlation, and the true shape of the atom's own shells inside its sphere. So calculated core levels can split by more or less. These are VASP's values in eV, with the atoms in order of atomic number.

```
 average (electrostatic) potential at core
       1-123.4369       2-123.5899       3-123.5936       4-123.4339       5-120.8559
       6-120.7766       7-121.6411       8-121.7041       9-121.5974      10-121.7194
      11-121.5944      12-121.6176      13-121.5946      14-120.3888      15-120.3326
      16-120.3706      17-121.6372      18-121.6214      19-121.6015      20-120.3424
      21-121.5981      22-121.5982      23-120.6850      24-121.5722      25-121.5823
      26-121.2693      27-120.8986      28-120.8808      29-120.6443      30-120.7189
      31-120.6511      32-120.7268      33-121.3362      34-121.2504      35-120.0454
      36-120.0277      37-121.3967      38-121.7460      39 -63.1370      40 -63.5062
      41 -62.6409      42 -62.7315      43 -62.6653      44 -62.7354      45 -98.1785
      46 -98.3688      47 -98.1617      48 -98.1757      49 -98.1554      50 -98.1835
      51 -97.7825      52 -97.7768
```

| Site | Energy at the core (eV) | Below the element's mean (eV) | Madelung potential of the Bader charges (V) | Of the nominal charges (V) |
| --- | --- | --- | --- | --- |
| Ta1 | -98.178 | +0.08 | -29.10 | -51.60 |
| Ta2 | -98.369 | +0.27 | -29.31 | -52.66 |
| Ta3 | -98.162 | +0.06 | -30.31 | -48.52 |
| Ta4 | -98.176 | +0.08 | -30.49 | -48.89 |
| Ta5 | -98.155 | +0.06 | -30.34 | -48.59 |
| Ta6 | -98.183 | +0.09 | -30.62 | -49.13 |
| Ta7 | -97.782 | -0.32 | -31.47 | -56.94 |
| Ta8 | -97.777 | -0.32 | -31.38 | -56.97 |
| Se1 | -63.137 | +0.23 | -31.54 | -63.98 |
| Se2 | -63.506 | +0.60 | -31.34 | -62.99 |
| Se3 | -62.641 | -0.26 | -23.25 | -51.99 |
| Se4 | -62.731 | -0.17 | -23.20 | -51.41 |
| Se5 | -62.665 | -0.24 | -23.32 | -52.13 |
| Se6 | -62.735 | -0.17 | -22.99 | -51.03 |
| O1 | -123.437 | +2.07 | -3.32 | -9.88 |
| O2 | -123.590 | +2.22 | -2.72 | -8.52 |
| O3 | -123.594 | +2.22 | -2.70 | -8.35 |
| O4 | -123.434 | +2.06 | -3.20 | -9.81 |
| O5 | -120.856 | -0.51 | +15.30 | +21.86 |
| O6 | -120.777 | -0.59 | +15.33 | +19.08 |
| O7 | -121.641 | +0.27 | +15.38 | +35.22 |
| O8 | -121.704 | +0.33 | +15.11 | +33.88 |
| O9 | -121.597 | +0.23 | +15.18 | +35.02 |
| O10 | -121.719 | +0.35 | +15.28 | +34.24 |
| O11 | -121.594 | +0.22 | +15.31 | +35.69 |
| O12 | -121.618 | +0.25 | +15.66 | +37.55 |
| O13 | -121.595 | +0.22 | +15.16 | +35.17 |
| O14 | -120.389 | -0.98 | +16.00 | +29.57 |
| O15 | -120.333 | -1.04 | +15.08 | +27.26 |
| O16 | -120.371 | -1.00 | +16.03 | +29.58 |
| O17 | -121.637 | +0.27 | +15.87 | +38.11 |
| O18 | -121.621 | +0.25 | +14.81 | +34.62 |
| O19 | -121.602 | +0.23 | +15.06 | +35.91 |
| O20 | -120.342 | -1.03 | +15.22 | +27.53 |
| O21 | -121.598 | +0.23 | +14.77 | +34.52 |
| O22 | -121.598 | +0.23 | +15.10 | +36.04 |
| O23 | -120.685 | -0.69 | +12.24 | +23.01 |
| O24 | -121.572 | +0.20 | +15.55 | +29.44 |
| O25 | -121.582 | +0.21 | +15.36 | +28.94 |
| O26 | -121.269 | -0.10 | +15.33 | +28.83 |
| O27 | -120.899 | -0.47 | +15.04 | +20.98 |
| O28 | -120.881 | -0.49 | +15.24 | +23.18 |
| O29 | -120.644 | -0.73 | +15.79 | +26.02 |
| O30 | -120.719 | -0.65 | +15.81 | +26.08 |
| O31 | -120.651 | -0.72 | +15.75 | +26.19 |
| O32 | -120.727 | -0.64 | +15.85 | +26.21 |
| O33 | -121.336 | -0.03 | +14.71 | +24.96 |
| O34 | -121.250 | -0.12 | +15.23 | +28.55 |
| O35 | -120.045 | -1.33 | +15.44 | +21.19 |
| O36 | -120.028 | -1.34 | +15.49 | +19.55 |
| O37 | -121.397 | +0.03 | +15.39 | +29.56 |
| O38 | -121.746 | +0.38 | +16.45 | +30.62 |

The Madelung potentials are Ewald sums over point charges at the other nuclei. A higher one binds electrons more tightly, but it leaves out the atom's own charge and the shapes of its neighbours, so it need not follow small shifts. Their energy, E = ½ Σ qV, is -16.29 eV per atom with the Bader charges and -57.53 with the nominal ones.

## Thermal expansion and heat capacity of polymorph S10

The phonons here are calculated in the learned interatomic potential that was used for the structure search.

A harmonic crystal doesn't expand. A real one does because its frequencies change with strain, so that straining it can lower the phonons' free energy at the cost of some elastic energy. Two routes are taken. The first expands to first order about the static structure, which gives every direction. The second finds the least of the free energy over several volumes, which also gives the bulk modulus against temperature, but it keeps the static shape of the cell at each volume. Neither includes the change of frequency that the phonons' own amplitudes bring.

### Polymorph S10

The structure (P1, 52 atoms) was taken from DFT and relaxed again in the learned potential, since phonons need a structure at rest in the forces that are used. Its volume went from 14.197 to 14.213 Å³ per atom, a change of 0.1%, and the furthest that an atom moved within the cell was 0.105 Å. The conventional cell is then a = 7.457, b = 9.959 and c = 9.962 Å, with α = 92.5°, β = 90.3° and γ = 90.3°.

The force constants come from moving each of the 52 atoms of the primitive cell by ±0.02 Å along three axes, in a supercell of 3016 atoms whose shortest repeat is 37.1 Å. On a mesh of 8×6×6 wave vectors, which avoids Γ, the frequencies reach 48.00 THz and average 11.60 THz. As interpolated, the lowest is imaginary, at 0.85i THz, and the 0.22% of the modes that are imaginary or under 0.1 THz are left out of every sum.

The softest interpolated modes were calculated again in supercells that hold their wave vectors, which are given in the conventional cell's reciprocal axes.

| q | Atoms in the supercell | Lowest mode as interpolated (THz) | Calculated directly (THz) |
| --- | --- | --- | --- |
| (0, −1/5, −1/5) | 260 | 1.06i | 0.29 |
| (0, 1/2, 1/2) | 104 | 0.83i | 0.77i |
| (0, 1/6, 1/6) | 312 | 1.09i | 0.29 |

The mesh's modes are spread as follows, per atom of the crystal. Each mode is divided among the elements by their shares of its kinetic energy.

| Frequency (THz) | All | O | Se | Ta |
| --- | --- | --- | --- | --- |
| 0.00 to 1.60 | 0.1444 | 0.0731 | 0.0179 | 0.0534 |
| 1.60 to 3.20 | 0.3504 | 0.1986 | 0.0464 | 0.1054 |
| 3.20 to 4.80 | 0.3221 | 0.1615 | 0.0682 | 0.0924 |
| 4.80 to 6.40 | 0.2163 | 0.1353 | 0.0223 | 0.0587 |
| 6.40 to 8.00 | 0.2755 | 0.1777 | 0.0434 | 0.0544 |
| 8.00 to 9.60 | 0.2740 | 0.2070 | 0.0333 | 0.0338 |
| 9.60 to 11.20 | 0.2313 | 0.1893 | 0.0187 | 0.0233 |
| 11.20 to 12.80 | 0.2192 | 0.1796 | 0.0205 | 0.0190 |
| 12.80 to 14.40 | 0.2294 | 0.2005 | 0.0217 | 0.0072 |
| 14.40 to 16.00 | 0.0288 | 0.0250 | 0.0033 | 0.0006 |
| 16.00 to 17.60 | 0.0288 | 0.0255 | 0.0027 | 0.0006 |
| 17.60 to 19.20 | 0.0196 | 0.0188 | 0.0001 | 0.0007 |
| 19.20 to 20.80 | 0.0582 | 0.0551 | 0.0012 | 0.0020 |
| 20.80 to 22.40 | 0.1529 | 0.1353 | 0.0154 | 0.0022 |
| 22.40 to 24.00 | 0.0387 | 0.0350 | 0.0022 | 0.0015 |
| 24.00 to 25.61 | 0.0395 | 0.0339 | 0.0054 | 0.0002 |
| 25.61 to 27.21 | 0.0943 | 0.0865 | 0.0069 | 0.0009 |
| 27.21 to 28.81 | 0.0731 | 0.0679 | 0.0045 | 0.0007 |
| 28.81 to 30.41 | 0.0797 | 0.0736 | 0.0053 | 0.0008 |
| 30.41 to 32.01 | 0.0785 | 0.0714 | 0.0059 | 0.0012 |
| 46.41 to 48.01 | 0.0385 | 0.0385 | 0.0000 | 0.0000 |

#### Heat capacity and entropy

With x = hν/kT, a mode adds k·x²eˣ/(eˣ − 1)² to the heat capacity, k[x/(eˣ − 1) − ln(1 − e⁻ˣ)] to the entropy, and hν/2 + kT ln(1 − e⁻ˣ) to the free energy. These are averaged over the mesh, and given per atom. The mean square frequency is 221.42 THz², which corresponds to a Debye temperature of (h/k)·√(5⟨ν²⟩/3) = 922 K.

| T (K) | Free energy (meV) | Energy (meV) | Entropy (k) | Cv (k) | Cv (J/(g K)) |
| --- | --- | --- | --- | --- | --- |
| 0 | 71.94 | 71.94 | 0.0000 | 0.0000 | 0.0000 |
| 30 | 71.83 | 72.17 | 0.1309 | 0.2564 | 0.0438 |
| 40 | 71.68 | 72.45 | 0.2228 | 0.3885 | 0.0664 |
| 50 | 71.45 | 72.84 | 0.3233 | 0.5163 | 0.0883 |
| 75 | 70.47 | 74.28 | 0.5900 | 0.8147 | 0.1393 |
| 100 | 68.90 | 76.33 | 0.8618 | 1.0820 | 0.1849 |
| 125 | 66.76 | 78.92 | 1.1288 | 1.3137 | 0.2245 |
| 150 | 64.05 | 81.96 | 1.3862 | 1.5103 | 0.2582 |
| 200 | 57.02 | 89.17 | 1.8653 | 1.8189 | 0.3109 |
| 250 | 48.04 | 97.52 | 2.2969 | 2.0474 | 0.3500 |
| 300 | 37.29 | 106.74 | 2.6862 | 2.2211 | 0.3797 |
| 350 | 24.94 | 116.61 | 3.0391 | 2.3553 | 0.4026 |
| 400 | 11.15 | 126.99 | 3.3608 | 2.4601 | 0.4205 |
| 450 | −3.98 | 137.77 | 3.6555 | 2.5430 | 0.4347 |
| 500 | −20.32 | 148.88 | 3.9270 | 2.6091 | 0.4460 |
| 600 | −56.30 | 171.81 | 4.4118 | 2.7060 | 0.4625 |
| 700 | −96.18 | 195.43 | 4.8342 | 2.7717 | 0.4738 |
| 800 | −139.48 | 219.52 | 5.2075 | 2.8178 | 0.4817 |
| 900 | −185.82 | 243.95 | 5.5414 | 2.8512 | 0.4874 |
| 1000 | −234.89 | 268.64 | 5.8432 | 2.8762 | 0.4916 |

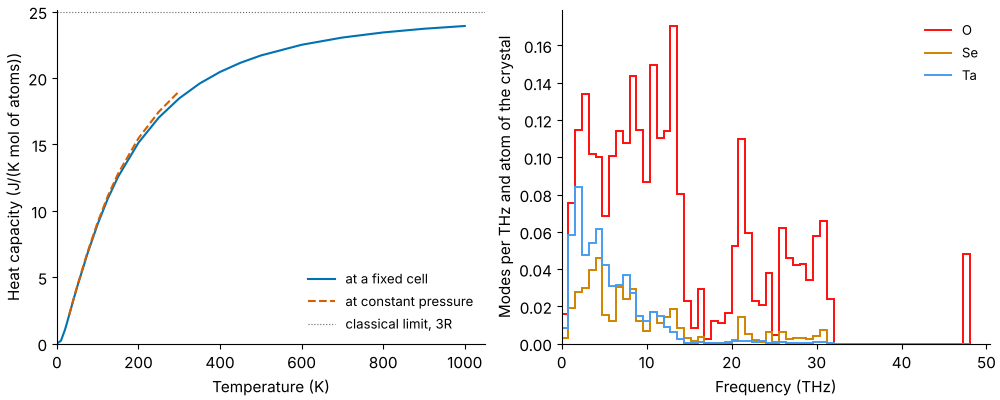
The lattice's heat capacity in S10 (left), and the density of the phonons from which it comes, divided among the elements by their shares of each mode's kinetic energy (right). The curve at constant pressure ends before the strain from warming passes 1.7% in the mean or 3% in one direction.

#### Stiffness

The cell was strained by ±0.6% in each of the six Voigt directions, with shears as engineering strains, and its atoms were relaxed each time. x, y and z are the Cartesian axes in which the conventional cell's unit vectors are a = (1.000, 0.001, −0.001), b = (−0.007, 1.000, 0.000), c = (−0.004, −0.043, 0.999). Stresses are in GPa, and positive in tension.

| Strain | xx | yy | zz | yz | xz | xy | Energy (meV/atom) | Largest shift (Å) |
| --- | --- | --- | --- | --- | --- | --- | --- | --- |
| +xx | 0.831 | 0.170 | 0.171 | −0.028 | 0.016 | 0.012 | 0.226 | 0.030 |
| −xx | −1.030 | −0.149 | −0.157 | −0.008 | −0.023 | −0.011 | 0.262 | 0.029 |
| +yy | 0.171 | 0.582 | 0.356 | −0.128 | 0.070 | −0.018 | 0.154 | 0.060 |
| −yy | −0.150 | −0.516 | −0.363 | 0.129 | −0.078 | 0.053 | 0.143 | 0.082 |
| +zz | 0.170 | 0.353 | 0.569 | −0.117 | −0.009 | 0.066 | 0.151 | 0.057 |
| −zz | −0.155 | −0.375 | −0.501 | 0.114 | 0.048 | −0.084 | 0.139 | 0.082 |
| +yz | −0.022 | −0.130 | −0.118 | 0.246 | −0.004 | −0.007 | 0.066 | 0.029 |
| −yz | 0.019 | 0.125 | 0.115 | −0.249 | 0.005 | 0.006 | 0.067 | 0.028 |
| +xz | 0.024 | 0.073 | −0.010 | −0.006 | 0.205 | 0.114 | 0.055 | 0.055 |
| −xz | −0.006 | −0.080 | 0.037 | 0.001 | −0.186 | −0.122 | 0.051 | 0.070 |
| +xy | 0.021 | −0.020 | 0.074 | −0.008 | 0.116 | 0.190 | 0.050 | 0.062 |
| −xy | 0.002 | 0.045 | −0.072 | 0.004 | −0.117 | −0.174 | 0.047 | 0.070 |

Each column of the stiffness is the difference between two such stresses over 0.012. So C₁₁ = (0.831 − (−1.030))/0.012 = 155.1 GPa. Making the matrix symmetric and giving it the relaxed structure's symmetry changes no entry by more than 0.9 GPa.

| C (GPa) | xx | yy | zz | yz | xz | xy |
| --- | --- | --- | --- | --- | --- | --- |
| xx | 155.1 | 26.7 | 27.3 | −2.5 | 2.9 | 1.8 |
| yy | 26.7 | 91.4 | 60.3 | −21.3 | 12.5 | −5.6 |
| zz | 27.3 | 60.3 | 89.2 | −19.4 | −4.3 | 12.3 |
| yz | −2.5 | −21.3 | −19.4 | 41.3 | −0.6 | −1.0 |
| xz | 2.9 | 12.5 | −4.3 | −0.6 | 32.5 | 19.6 |
| xy | 1.8 | −5.6 | 12.3 | −1.0 | 19.6 | 30.3 |

Its least eigenvalue is 1.3 GPa, so it resists every strain. Its inverse is the compliance S, and one over the sum of S's upper left nine entries is the static bulk modulus under even pressure, 55.4 GPa.

#### Grüneisen parameters

The force constants were calculated again in each of the twelve strained cells. A mode with eigenvector e and angular frequency ω then has γᵢ = −⟨e|∂D/∂εᵢ|e⟩/(2ω²) = −∂ln ω/∂εᵢ, where D is the dynamical matrix, and its volume parameter is the mean of γ along x, y and z. The optical modes at Γ are these. Modes within 0.005 THz share their mean. No separate long-range electric term is added to the phonons, so the splitting of longitudinal from transverse optical modes is missing at Γ and rough near it.

| Mode | THz | Mostly | γ xx | γ yy | γ zz | γ volume |
| --- | --- | --- | --- | --- | --- | --- |
| 4 | 0.42 | O 41% | −0.30 | 9.36 | 5.57 | 4.87 |
| 5 | 0.66 | O 87% | −46.55 | 21.36 | 17.03 | −2.72 |
| 6 | 0.96 | O 83% | −1.51 | 10.20 | 8.35 | 5.68 |
| 7 | 1.03 | Ta 87% | −28.99 | 6.74 | 6.21 | −5.35 |
| 8 | 1.25 | Ta 83% | −26.08 | 5.04 | 4.70 | −5.45 |
| 9 | 1.46 | O 85% | 1.29 | 14.74 | 13.95 | 9.99 |
| 10 | 1.58 | O 50% | −0.10 | 6.39 | 6.27 | 4.19 |
| 11 | 1.66 | Ta 54% | −11.97 | 4.11 | 3.69 | −1.39 |
| 12 | 1.77 | Ta 57% | −5.13 | 1.33 | 1.68 | −0.71 |
| 13 | 1.86 | O 51% | −1.49 | 5.49 | 5.35 | 3.12 |
| 14 | 1.87 | Ta 48% | −1.49 | 5.49 | 5.35 | 3.12 |
| 15 | 1.98 | O 50% | −2.79 | 3.35 | 3.52 | 1.36 |
| 16 | 2.03 | O 62% | −7.01 | −0.62 | −0.51 | −2.71 |
| 17 | 2.26 | O 70% | 0.51 | 3.73 | 4.00 | 2.75 |
| 18 | 2.39 | O 89% | −1.28 | 6.56 | 6.67 | 3.99 |
| 19 | 2.41 | Ta 48% | −0.70 | 1.27 | 1.12 | 0.56 |
| 20 | 2.42 | O 35% | −4.25 | 1.48 | 1.42 | −0.45 |
| 21 | 2.70 | O 58% | 0.78 | 1.27 | 1.73 | 1.26 |
| 22 | 2.77 | O 67% | −2.21 | −1.05 | 2.70 | −0.19 |
| 23 | 2.78 | O 54% | −2.36 | 2.70 | −0.16 | 0.06 |
| 24 | 2.87 | O 66% | 0.21 | 2.49 | 2.29 | 1.67 |
| 25 | 2.91 | O 96% | 3.66 | 9.89 | 8.26 | 7.27 |
| 26 | 3.12 | O 51% | 0.84 | 0.38 | 0.80 | 0.68 |
| 27 | 3.13 | O 92% | 0.27 | 2.40 | 2.58 | 1.75 |
| 28 | 3.28 | O 52% | 0.81 | 0.40 | 0.49 | 0.57 |
| 29 | 3.37 | O 66% | −2.82 | 1.72 | 1.22 | 0.04 |
| 30 | 3.49 | O 55% | −1.28 | 1.07 | 1.41 | 0.40 |
| 31 | 3.62 | O 64% | −3.98 | 1.33 | 1.08 | −0.52 |
| 32 | 3.65 | O 44% | −4.38 | 0.85 | 0.94 | −0.86 |
| 33 | 3.70 | Se 53% | −0.37 | 0.47 | 0.48 | 0.19 |
| 34 | 3.84 | O 55% | −0.45 | 0.92 | 0.40 | 0.29 |
| 35 | 3.89 | O 65% | −1.32 | 1.10 | 1.15 | 0.31 |
| 36 | 4.07 | Ta 45% | −0.56 | 0.05 | 0.21 | −0.10 |
| 37 | 4.13 | O 43% | −0.44 | 0.25 | 1.37 | 0.39 |
| 38 | 4.17 | O 67% | −0.42 | 1.43 | 0.13 | 0.38 |
| 39 | 4.21 | O 43% | −1.97 | −0.42 | −0.32 | −0.90 |
| 40 | 4.30 | O 42% | 0.43 | 0.40 | 0.42 | 0.42 |
| 41 | 4.60 | O 70% | 0.50 | −0.34 | −0.42 | −0.08 |
| 42 | 4.64 | Ta 51% | −0.34 | −0.32 | −0.06 | −0.24 |
| 43 | 4.81 | O 53% | −1.31 | 0.09 | 0.16 | −0.36 |
| 44 | 4.86 | O 59% | −0.56 | −0.25 | −0.48 | −0.43 |
| 45 | 4.90 | Ta 42% | 0.25 | 0.24 | 0.20 | 0.23 |
| 46 | 5.11 | O 71% | −1.08 | 0.67 | 0.46 | 0.02 |
| 47 | 5.37 | O 76% | −1.12 | −0.29 | −0.16 | −0.52 |
| 48 | 5.45 | O 48% | −1.51 | −0.19 | −0.11 | −0.60 |
| 49 | 5.66 | O 74% | 1.18 | 0.21 | 0.30 | 0.57 |
| 50 | 5.69 | O 60% | −1.33 | 0.68 | 0.71 | 0.02 |
| 51 | 5.84 | O 62% | −0.15 | −0.16 | −0.24 | −0.19 |
| 52 | 6.05 | O 83% | −4.10 | 0.20 | 0.35 | −1.18 |
| 53 | 6.19 | Ta 47% | −0.05 | 0.60 | 0.66 | 0.40 |
| 54 | 6.28 | O 87% | 0.20 | 0.60 | 0.71 | 0.50 |
| 55 | 6.35 | O 63% | 0.20 | 0.10 | 0.29 | 0.20 |
| 56 | 6.55 | O 67% | −0.71 | 0.35 | 0.38 | 0.00 |
| 57 | 6.59 | O 45% | 0.13 | 0.10 | 0.01 | 0.08 |
| 58 | 6.63 | O 76% | −0.15 | 0.65 | 0.80 | 0.43 |
| 59 | 6.80 | O 78% | −0.39 | −0.29 | −0.06 | −0.25 |
| 60 | 6.86 | O 82% | −0.77 | 0.27 | 0.22 | −0.09 |
| 61 | 7.13 | O 53% | 0.45 | −0.24 | 0.05 | 0.09 |
| 62 | 7.19 | O 74% | −1.14 | 0.92 | 0.89 | 0.22 |
| 63 | 7.25 | O 71% | −1.00 | 0.73 | 0.73 | 0.15 |
| 64 | 7.31 | O 59% | 0.07 | 0.33 | 0.37 | 0.26 |
| 65 | 7.59 | O 82% | 1.03 | −0.31 | 0.17 | 0.30 |
| 66 | 7.65 | Ta 51% | 0.35 | 1.07 | 1.11 | 0.84 |
| 67 | 7.76 | O 72% | −0.90 | −0.28 | 0.68 | −0.17 |
| 68 | 7.79 | O 73% | −0.10 | 0.66 | −0.55 | 0.00 |
| 69 | 7.97 | O 71% | −0.43 | 0.15 | 0.00 | −0.09 |
| 70 | 8.11 | O 69% | 0.03 | −0.67 | 1.15 | 0.17 |
| 71 | 8.13 | O 77% | −0.82 | 1.45 | −0.04 | 0.20 |
| 72 | 8.18 | O 76% | −0.18 | 0.25 | 0.34 | 0.14 |
| 73 | 8.26 | O 66% | 0.32 | 0.50 | 0.39 | 0.40 |
| 74 | 8.36 | O 75% | 0.10 | 0.82 | 0.93 | 0.62 |
| 75 | 8.51 | O 79% | 0.11 | 0.61 | 0.51 | 0.41 |
| 76 | 8.55 | O 56% | 0.32 | 0.49 | 0.68 | 0.50 |
| 77 | 8.62 | O 67% | −0.71 | 0.32 | 0.06 | −0.11 |
| 78 | 8.84 | O 78% | 1.19 | 0.94 | 1.08 | 1.07 |
| 79 | 8.96 | O 84% | −0.46 | 0.63 | −0.02 | 0.05 |
| 80 | 9.14 | O 80% | −0.69 | 0.27 | 0.50 | 0.03 |
| 81 | 9.21 | O 70% | 0.28 | 0.37 | 0.26 | 0.30 |
| 82 | 9.33 | O 81% | −0.58 | 0.96 | 1.12 | 0.50 |
| 83 | 9.47 | O 85% | 0.42 | 0.79 | 0.36 | 0.53 |
| 84 | 9.73 | O 68% | 0.22 | 0.56 | 0.55 | 0.44 |
| 85 | 9.74 | O 93% | 2.34 | 0.19 | 0.09 | 0.87 |
| 86 | 9.83 | O 87% | −0.14 | 0.66 | 0.55 | 0.36 |
| 87 | 10.19 | O 87% | 0.30 | 0.44 | 0.41 | 0.38 |
| 88 | 10.49 | O 85% | 0.55 | 0.20 | 0.20 | 0.31 |
| 89 | 10.64 | O 90% | 0.78 | 0.36 | 0.44 | 0.53 |
| 90 | 10.67 | O 89% | 1.02 | 0.17 | 0.17 | 0.45 |
| 91 | 10.82 | O 73% | 0.62 | 0.38 | 0.57 | 0.52 |
| 92 | 10.95 | O 82% | 0.94 | 0.71 | 0.59 | 0.74 |
| 93 | 11.10 | O 87% | 0.34 | 0.92 | 0.95 | 0.74 |
| 94 | 11.15 | O 75% | 1.76 | 0.28 | 0.19 | 0.74 |
| 95 | 11.18 | O 71% | 0.30 | 0.22 | 0.21 | 0.24 |
| 96 | 11.45 | O 66% | 3.74 | −0.07 | −0.06 | 1.20 |
| 97 | 11.49 | O 80% | 1.08 | −0.44 | 0.72 | 0.46 |
| 98 | 11.51 | O 82% | −0.09 | 0.84 | −0.45 | 0.10 |
| 99 | 11.84 | O 79% | 1.27 | 0.60 | 0.69 | 0.85 |
| 100 | 11.91 | O 93% | −0.15 | 0.00 | 0.03 | −0.04 |
| 101 | 11.97 | O 77% | 1.14 | 0.24 | 0.25 | 0.54 |
| 102 | 12.35 | O 80% | 0.14 | 0.55 | 0.59 | 0.42 |
| 103 | 12.38 | O 80% | 0.13 | 0.25 | 0.32 | 0.23 |
| 104 | 12.58 | O 76% | 2.23 | 0.00 | 0.38 | 0.87 |
| 105 | 12.62 | O 87% | 0.13 | 0.58 | 0.27 | 0.32 |
| 106 | 12.70 | O 86% | −0.81 | 0.82 | 0.78 | 0.26 |
| 107 | 12.79 | O 82% | 0.29 | 0.64 | 1.43 | 0.79 |
| 108 | 12.84 | O 81% | 0.28 | 0.87 | 0.01 | 0.39 |
| 109 | 13.04 | O 86% | −0.35 | −0.32 | 1.17 | 0.17 |
| 110 | 13.06 | O 85% | −0.24 | 1.21 | −0.24 | 0.24 |
| 111 | 13.28 | O 83% | 0.71 | 0.21 | 0.45 | 0.46 |
| 112 | 13.35 | O 84% | 0.51 | 0.85 | 0.52 | 0.63 |
| 113 | 13.39 | O 94% | 0.32 | 0.55 | 0.47 | 0.44 |
| 114 | 13.54 | O 88% | 0.97 | 0.37 | 0.39 | 0.57 |
| 115 | 13.73 | O 88% | 1.03 | 0.40 | 0.44 | 0.62 |
| 116 | 13.90 | O 89% | 1.41 | 0.21 | 0.95 | 0.86 |
| 117 | 13.97 | O 92% | 1.57 | 0.87 | −0.08 | 0.78 |
| 118 | 14.09 | O 89% | 0.79 | 0.60 | 0.61 | 0.67 |
| 119 | 14.70 | O 98% | −5.44 | 2.79 | 1.29 | −0.45 |
| 120 | 14.71 | O 98% | −5.38 | 1.30 | 2.66 | −0.47 |
| 121 | 15.21 | O 82% | 0.57 | 1.45 | 1.42 | 1.15 |
| 122 | 16.48 | O 85% | 0.58 | 0.13 | 0.19 | 0.30 |
| 123 | 18.32 | O 97% | −1.52 | 1.87 | 1.81 | 0.72 |
| 124 | 20.29 | O 95% | 1.13 | 1.35 | 1.34 | 1.28 |
| 125 | 20.40 | O 95% | 0.28 | 1.30 | 1.27 | 0.95 |
| 126 | 20.77 | O 86% | 0.44 | 0.27 | 0.26 | 0.32 |
| 127 | 21.10 | O 83% | 0.52 | 0.23 | 0.24 | 0.33 |
| 128 | 21.35 | O 87% | 0.30 | 0.36 | 0.71 | 0.46 |
| 129 | 21.37 | O 92% | −0.21 | 1.05 | 0.71 | 0.52 |
| 130 | 21.52 | O 89% | −0.22 | 0.36 | 0.35 | 0.16 |
| 131 | 21.71 | O 90% | 0.35 | 0.67 | 0.81 | 0.61 |
| 132 | 21.71 | O 89% | 0.28 | 0.65 | 0.48 | 0.47 |
| 133 | 21.89 | O 91% | 0.55 | 0.72 | 0.69 | 0.65 |
| 134 | 21.95 | O 90% | 0.53 | 0.81 | 0.79 | 0.71 |
| 135 | 23.04 | O 89% | 0.35 | 0.46 | 0.43 | 0.41 |
| 136 | 23.46 | O 91% | 0.03 | 0.34 | 0.29 | 0.22 |
| 137 | 24.30 | O 87% | 0.28 | 0.53 | 0.53 | 0.45 |
| 138 | 24.42 | O 85% | −0.10 | 0.58 | 0.52 | 0.33 |
| 139 | 25.94 | O 86% | 0.42 | 0.33 | 0.36 | 0.37 |
| 140 | 25.97 | O 90% | 0.05 | 0.49 | 0.46 | 0.34 |
| 141 | 26.51 | O 96% | 0.26 | 0.23 | 0.21 | 0.23 |
| 142 | 26.62 | O 92% | 0.03 | 0.45 | 0.46 | 0.32 |
| 143 | 27.54 | O 95% | 0.20 | 0.30 | 0.31 | 0.27 |
| 144 | 27.54 | O 90% | 0.20 | 0.30 | 0.31 | 0.27 |
| 145 | 28.25 | O 92% | 0.11 | 0.13 | 0.19 | 0.15 |
| 146 | 28.46 | O 94% | 0.38 | 0.28 | 0.27 | 0.31 |
| 147 | 29.17 | O 93% | 0.46 | 0.21 | 0.20 | 0.29 |
| 148 | 29.31 | O 95% | 0.41 | 0.37 | 0.38 | 0.39 |
| 149 | 30.11 | O 94% | 0.16 | 0.25 | 0.29 | 0.23 |
| 150 | 30.29 | O 89% | 0.44 | 0.54 | 0.54 | 0.51 |
| 151 | 30.55 | O 89% | 0.33 | 0.54 | 0.49 | 0.46 |
| 152 | 30.92 | O 96% | 0.40 | 0.46 | 0.47 | 0.45 |
| 153 | 31.00 | O 84% | 0.19 | 0.35 | 0.35 | 0.30 |
| 154 | 31.64 | O 98% | 0.98 | 0.52 | 0.52 | 0.67 |
| 155 | 47.52 | O 100% | −0.03 | 0.01 | 0.02 | 0.00 |
| 156 | 48.00 | O 100% | −0.05 | 0.09 | 0.10 | 0.05 |

Over the whole mesh, with the branches numbered by frequency at each wave vector:

| Branch | Range (THz) | Mean γ | Its standard deviation | Heat capacity at 300 K (k) | Mostly |
| --- | --- | --- | --- | --- | --- |
| 1 | 0.85i to 0.83 | 1.94 | 11.76 | 0.680 | O 64% |
| 2 | 0.29i to 1.26 | 3.61 | 5.09 | 0.978 | O 52% |
| 3 | 0.47 to 1.30 | 3.33 | 1.88 | 0.998 | O 51% |
| 4 | 0.59 to 1.43 | 2.67 | 1.89 | 0.997 | O 45% |
| 5 | 0.75 to 1.53 | 2.41 | 2.05 | 0.997 | O 43% |
| 6 | 0.95 to 1.57 | 4.66 | 3.57 | 0.996 | O 54% |
| 7 | 1.07 to 1.73 | 2.08 | 2.47 | 0.995 | O 44% |
| 8 | 1.30 to 1.80 | 2.80 | 2.60 | 0.995 | O 48% |
| 9 | 1.37 to 1.85 | 3.34 | 2.89 | 0.994 | O 54% |
| 10 | 1.45 to 2.02 | 2.46 | 2.14 | 0.993 | O 56% |
| 11 | 1.58 to 2.09 | 1.27 | 1.54 | 0.993 | O 47% |
| 12 | 1.62 to 2.15 | 1.13 | 1.08 | 0.992 | O 46% |
| 13 | 1.71 to 2.21 | 1.29 | 1.30 | 0.991 | O 52% |
| 14 | 1.79 to 2.27 | 1.18 | 1.28 | 0.991 | O 50% |
| 15 | 1.86 to 2.36 | 1.23 | 1.57 | 0.990 | O 47% |
| 16 | 1.89 to 2.45 | 1.25 | 1.42 | 0.989 | O 49% |
| 17 | 2.08 to 2.57 | 1.56 | 1.28 | 0.988 | O 50% |
| 18 | 2.23 to 2.71 | 1.30 | 1.08 | 0.987 | O 55% |
| 19 | 2.30 to 2.80 | 1.26 | 0.93 | 0.986 | O 59% |
| 20 | 2.36 to 2.90 | 1.13 | 0.98 | 0.985 | O 53% |
| 21 | 2.43 to 2.93 | 2.35 | 2.83 | 0.984 | O 61% |
| 22 | 2.61 to 3.06 | 1.49 | 1.56 | 0.983 | O 65% |
| 23 | 2.72 to 3.12 | 2.08 | 1.58 | 0.982 | O 71% |
| 24 | 2.84 to 3.20 | 1.99 | 1.92 | 0.981 | O 70% |
| 25 | 2.88 to 3.30 | 1.44 | 1.65 | 0.980 | O 66% |
| 26 | 3.04 to 3.36 | 0.92 | 1.21 | 0.979 | O 73% |
| 27 | 3.09 to 3.50 | 0.10 | 0.53 | 0.978 | O 57% |
| 28 | 3.16 to 3.56 | −0.08 | 0.32 | 0.977 | O 55% |
| 29 | 3.25 to 3.65 | −0.07 | 0.30 | 0.975 | O 55% |
| 30 | 3.40 to 3.73 | 0.18 | 0.29 | 0.973 | O 51% |
| 31 | 3.53 to 3.78 | 0.14 | 0.29 | 0.972 | O 53% |
| 32 | 3.60 to 3.88 | 0.01 | 0.36 | 0.970 | O 49% |
| 33 | 3.72 to 3.97 | 0.06 | 0.28 | 0.969 | O 50% |
| 34 | 3.79 to 4.03 | 0.04 | 0.27 | 0.968 | O 50% |
| 35 | 3.88 to 4.11 | 0.01 | 0.24 | 0.966 | O 50% |
| 36 | 3.96 to 4.19 | −0.13 | 0.28 | 0.965 | O 48% |
| 37 | 4.01 to 4.27 | −0.02 | 0.30 | 0.964 | O 48% |
| 38 | 4.14 to 4.41 | −0.10 | 0.30 | 0.962 | O 51% |
| 39 | 4.18 to 4.46 | 0.00 | 0.23 | 0.961 | O 48% |
| 40 | 4.28 to 4.60 | −0.03 | 0.34 | 0.959 | O 48% |
| 41 | 4.36 to 4.66 | −0.09 | 0.22 | 0.957 | O 49% |
| 42 | 4.43 to 4.80 | −0.06 | 0.23 | 0.955 | O 46% |
| 43 | 4.49 to 4.90 | 0.06 | 0.26 | 0.954 | O 48% |
| 44 | 4.69 to 5.06 | −0.09 | 0.30 | 0.950 | O 49% |
| 45 | 4.94 to 5.23 | −0.23 | 0.32 | 0.947 | O 53% |
| 46 | 5.03 to 5.31 | −0.29 | 0.23 | 0.944 | O 56% |
| 47 | 5.24 to 5.55 | −0.56 | 0.23 | 0.940 | O 56% |
| 48 | 5.32 to 5.68 | −0.44 | 0.24 | 0.938 | O 58% |
| 49 | 5.54 to 5.75 | −0.23 | 0.20 | 0.934 | O 63% |
| 50 | 5.67 to 5.82 | 0.11 | 0.25 | 0.932 | O 73% |
| 51 | 5.79 to 5.96 | 0.07 | 0.27 | 0.930 | O 69% |
| 52 | 5.81 to 6.09 | −0.28 | 0.31 | 0.927 | O 73% |
| 53 | 6.05 to 6.20 | 0.01 | 0.23 | 0.923 | O 67% |
| 54 | 6.13 to 6.43 | 0.26 | 0.19 | 0.919 | O 72% |
| 55 | 6.36 to 6.53 | 0.20 | 0.16 | 0.916 | O 75% |
| 56 | 6.42 to 6.63 | 0.26 | 0.17 | 0.913 | O 65% |
| 57 | 6.51 to 6.79 | 0.15 | 0.19 | 0.911 | O 66% |
| 58 | 6.63 to 6.90 | 0.16 | 0.15 | 0.908 | O 60% |
| 59 | 6.71 to 7.04 | 0.17 | 0.21 | 0.905 | O 64% |
| 60 | 6.89 to 7.16 | 0.23 | 0.14 | 0.902 | O 63% |
| 61 | 6.96 to 7.22 | 0.18 | 0.18 | 0.899 | O 63% |
| 62 | 7.14 to 7.31 | 0.23 | 0.21 | 0.896 | O 61% |
| 63 | 7.23 to 7.44 | 0.23 | 0.20 | 0.893 | O 59% |
| 64 | 7.34 to 7.54 | 0.24 | 0.23 | 0.890 | O 60% |
| 65 | 7.44 to 7.65 | 0.20 | 0.25 | 0.887 | O 61% |
| 66 | 7.54 to 7.81 | 0.19 | 0.12 | 0.883 | O 69% |
| 67 | 7.69 to 7.94 | 0.22 | 0.12 | 0.880 | O 69% |
| 68 | 7.76 to 8.00 | 0.22 | 0.10 | 0.877 | O 68% |
| 69 | 7.89 to 8.10 | 0.28 | 0.14 | 0.874 | O 69% |
| 70 | 7.95 to 8.22 | 0.42 | 0.13 | 0.871 | O 66% |
| 71 | 8.08 to 8.30 | 0.32 | 0.16 | 0.868 | O 66% |
| 72 | 8.25 to 8.43 | 0.40 | 0.13 | 0.865 | O 69% |
| 73 | 8.31 to 8.54 | 0.28 | 0.16 | 0.861 | O 75% |
| 74 | 8.36 to 8.60 | 0.30 | 0.14 | 0.858 | O 73% |
| 75 | 8.46 to 8.69 | 0.33 | 0.13 | 0.856 | O 78% |
| 76 | 8.59 to 8.76 | 0.38 | 0.18 | 0.854 | O 74% |
| 77 | 8.63 to 8.87 | 0.36 | 0.18 | 0.851 | O 76% |
| 78 | 8.79 to 9.03 | 0.32 | 0.17 | 0.847 | O 80% |
| 79 | 8.92 to 9.18 | 0.64 | 0.28 | 0.842 | O 79% |
| 80 | 9.08 to 9.29 | 0.41 | 0.26 | 0.838 | O 82% |
| 81 | 9.21 to 9.37 | 0.47 | 0.20 | 0.835 | O 80% |
| 82 | 9.33 to 9.54 | 0.42 | 0.14 | 0.829 | O 83% |
| 83 | 9.47 to 9.76 | 0.71 | 0.24 | 0.825 | O 81% |
| 84 | 9.64 to 9.86 | 0.58 | 0.13 | 0.820 | O 77% |
| 85 | 9.74 to 9.99 | 0.49 | 0.19 | 0.817 | O 81% |
| 86 | 9.82 to 10.16 | 0.31 | 0.09 | 0.812 | O 85% |
| 87 | 10.18 to 10.33 | 0.31 | 0.08 | 0.804 | O 88% |
| 88 | 10.38 to 10.58 | 0.43 | 0.19 | 0.795 | O 82% |
| 89 | 10.53 to 10.71 | 0.50 | 0.09 | 0.790 | O 82% |
| 90 | 10.59 to 10.84 | 0.48 | 0.10 | 0.787 | O 85% |
| 91 | 10.72 to 10.98 | 0.49 | 0.14 | 0.783 | O 80% |
| 92 | 10.81 to 11.03 | 0.63 | 0.23 | 0.780 | O 82% |
| 93 | 10.86 to 11.14 | 0.66 | 0.20 | 0.778 | O 80% |
| 94 | 10.99 to 11.21 | 0.47 | 0.16 | 0.774 | O 78% |
| 95 | 11.05 to 11.32 | 0.56 | 0.19 | 0.771 | O 82% |
| 96 | 11.15 to 11.48 | 0.76 | 0.18 | 0.767 | O 76% |
| 97 | 11.23 to 11.60 | 0.42 | 0.25 | 0.764 | O 80% |
| 98 | 11.28 to 11.81 | 0.58 | 0.24 | 0.758 | O 80% |
| 99 | 11.41 to 11.90 | 0.13 | 0.20 | 0.754 | O 90% |
| 100 | 11.72 to 12.04 | 0.42 | 0.22 | 0.747 | O 80% |
| 101 | 11.85 to 12.26 | 0.52 | 0.11 | 0.741 | O 79% |
| 102 | 12.05 to 12.38 | 0.49 | 0.09 | 0.735 | O 81% |
| 103 | 12.24 to 12.44 | 0.54 | 0.07 | 0.730 | O 82% |
| 104 | 12.40 to 12.62 | 0.50 | 0.11 | 0.723 | O 82% |
| 105 | 12.60 to 12.76 | 0.47 | 0.15 | 0.718 | O 86% |
| 106 | 12.71 to 12.83 | 0.29 | 0.12 | 0.714 | O 86% |
| 107 | 12.78 to 12.88 | 0.36 | 0.13 | 0.712 | O 85% |
| 108 | 12.84 to 13.00 | 0.39 | 0.17 | 0.708 | O 85% |
| 109 | 12.94 to 13.07 | 0.22 | 0.13 | 0.706 | O 87% |
| 110 | 13.03 to 13.20 | 0.28 | 0.07 | 0.702 | O 85% |
| 111 | 13.17 to 13.28 | 0.32 | 0.05 | 0.698 | O 84% |
| 112 | 13.25 to 13.43 | 0.43 | 0.09 | 0.694 | O 89% |
| 113 | 13.32 to 13.53 | 0.44 | 0.10 | 0.691 | O 90% |
| 114 | 13.41 to 13.69 | 0.50 | 0.11 | 0.686 | O 91% |
| 115 | 13.47 to 13.78 | 0.48 | 0.10 | 0.683 | O 92% |
| 116 | 13.72 to 13.92 | 0.78 | 0.07 | 0.677 | O 87% |
| 117 | 13.77 to 14.03 | 0.77 | 0.07 | 0.674 | O 87% |
| 118 | 14.07 to 14.16 | 0.62 | 0.05 | 0.665 | O 88% |
| 119 | 14.72 to 15.22 | 0.74 | 0.59 | 0.628 | O 85% |
| 120 | 14.94 to 16.47 | 0.28 | 0.30 | 0.593 | O 88% |
| 121 | 15.24 to 19.09 | 0.40 | 0.30 | 0.554 | O 92% |
| 122 | 16.48 to 19.38 | 0.33 | 0.11 | 0.533 | O 93% |
| 123 | 18.37 to 20.23 | 0.76 | 0.10 | 0.470 | O 95% |
| 124 | 20.01 to 20.42 | 0.97 | 0.17 | 0.445 | O 95% |
| 125 | 20.36 to 20.77 | 0.86 | 0.16 | 0.437 | O 94% |
| 126 | 20.78 to 21.16 | 0.41 | 0.06 | 0.421 | O 87% |
| 127 | 20.93 to 21.25 | 0.41 | 0.07 | 0.418 | O 87% |
| 128 | 21.20 to 21.41 | 0.44 | 0.04 | 0.411 | O 89% |
| 129 | 21.33 to 21.52 | 0.44 | 0.06 | 0.408 | O 88% |
| 130 | 21.40 to 21.63 | 0.38 | 0.08 | 0.404 | O 88% |
| 131 | 21.45 to 21.79 | 0.49 | 0.06 | 0.401 | O 89% |
| 132 | 21.63 to 21.87 | 0.53 | 0.09 | 0.397 | O 89% |
| 133 | 21.77 to 22.05 | 0.71 | 0.06 | 0.391 | O 91% |
| 134 | 22.70 to 23.06 | 0.44 | 0.08 | 0.359 | O 89% |
| 135 | 23.05 to 23.44 | 0.32 | 0.08 | 0.351 | O 91% |
| 136 | 23.46 to 24.42 | 0.34 | 0.03 | 0.322 | O 86% |
| 137 | 24.33 to 24.85 | 0.36 | 0.02 | 0.315 | O 85% |
| 138 | 24.47 to 25.98 | 0.37 | 0.03 | 0.284 | O 90% |
| 139 | 25.91 to 26.07 | 0.37 | 0.02 | 0.279 | O 89% |
| 140 | 25.96 to 26.48 | 0.32 | 0.04 | 0.274 | O 92% |
| 141 | 26.46 to 26.74 | 0.28 | 0.02 | 0.265 | O 94% |
| 142 | 26.63 to 27.38 | 0.30 | 0.04 | 0.259 | O 94% |
| 143 | 27.36 to 27.61 | 0.28 | 0.05 | 0.244 | O 93% |
| 144 | 27.55 to 28.23 | 0.19 | 0.05 | 0.235 | O 92% |
| 145 | 27.89 to 28.49 | 0.20 | 0.05 | 0.229 | O 93% |
| 146 | 28.35 to 29.11 | 0.30 | 0.02 | 0.218 | O 93% |
| 147 | 28.87 to 29.36 | 0.31 | 0.02 | 0.210 | O 92% |
| 148 | 29.32 to 29.95 | 0.38 | 0.03 | 0.200 | O 93% |
| 149 | 29.85 to 30.28 | 0.33 | 0.08 | 0.191 | O 92% |
| 150 | 30.14 to 30.70 | 0.38 | 0.09 | 0.187 | O 91% |
| 151 | 30.32 to 30.90 | 0.48 | 0.04 | 0.182 | O 90% |
| 152 | 30.81 to 31.02 | 0.36 | 0.06 | 0.176 | O 88% |
| 153 | 30.93 to 31.24 | 0.42 | 0.06 | 0.174 | O 90% |
| 154 | 31.46 to 31.76 | 0.65 | 0.01 | 0.165 | O 97% |
| 155 | 47.50 to 47.52 | 0.00 | 0.00 | 0.029 | O 100% |
| 156 | 47.98 to 48.00 | 0.04 | 0.00 | 0.027 | O 100% |

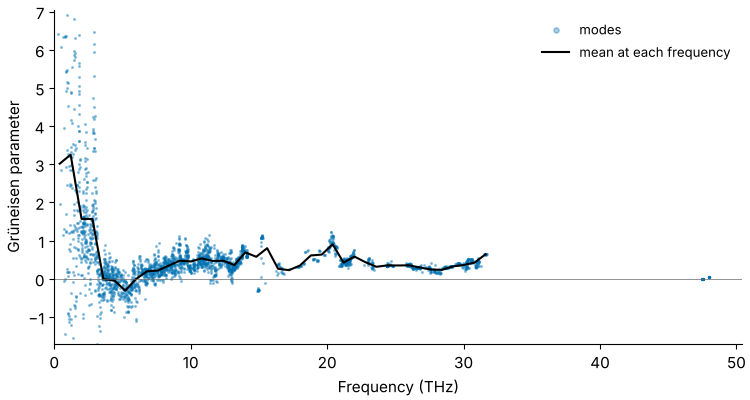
The volume Grüneisen parameters of 2,500 modes of S10 picked at random from the mesh, of which 27 lie outside the plot. A positive one softens as the crystal swells. Modes with a negative one hold 17.1% of the heat capacity at 300 K.

#### Expansion to first order

Warming at a fixed cell builds up a thermal pressure, positive in compression, whose slope with temperature is Σ c·γᵢ/V over the modes, where c is a mode's heat capacity. Letting the cell yield turns that into α = S·Σ c·γ/V. At 300 K, Cv = 2.2211 k per atom and V = 14.213 Å³ per atom, so Cv/V = 2.1576 MPa/K.

| Direction | γ, weighted by heat capacity | Thermal pressure's slope (MPa/K) | α (10⁻⁶/K) |
| --- | --- | --- | --- |
| xx | −0.311 | −0.672 | −11.32 |
| yy | 1.147 | 2.474 | 70.12 |
| zz | 1.131 | 2.440 | −27.08 |
| yz | 0.152 | 0.329 | 32.69 |
| xz | 0.579 | 1.250 | −55.52 |
| xy | 0.653 | 1.409 | 108.10 |

The first three add up to a volume coefficient of 31.7×10⁻⁶/K, and the shears are engineering strains. The tensor's principal values are −65.3, −0.1, 97.1×10⁻⁶/K. Zero-point motion alone swells the static cell by 0.57% in volume. The heat capacity at constant pressure adds T·V·α·C·α, which is 0.0644 k per atom at 300 K.

| T (K) | γ = αBV/Cv | α along a (10⁻⁶/K) | along b | along c | α volume | Volume over the static one (%) | Cp (J/(K mol of atoms)) |
| --- | --- | --- | --- | --- | --- | --- | --- |
| 30 | 2.606 | −6.58 | 41.71 | −24.22 | 11.71 | 0.586 | 2.151 |
| 40 | 2.241 | −7.79 | 50.21 | −28.15 | 15.26 | 0.599 | 3.266 |
| 50 | 1.953 | −8.69 | 55.26 | −30.03 | 17.67 | 0.616 | 4.346 |
| 75 | 1.489 | −10.08 | 61.23 | −31.23 | 21.26 | 0.665 | 6.872 |
| 100 | 1.241 | −10.72 | 63.82 | −31.02 | 23.53 | 0.721 | 9.140 |
| 125 | 1.098 | −10.99 | 65.37 | −30.60 | 25.28 | 0.782 | 11.113 |
| 150 | 1.010 | −11.10 | 66.47 | −30.18 | 26.72 | 0.847 | 12.796 |
| 200 | 0.908 | −11.16 | 67.91 | −29.38 | 28.94 | 0.987 | 15.459 |
| 250 | 0.851 | −11.14 | 68.78 | −28.67 | 30.54 | 1.136 | 17.458 |
| 300 | 0.815 | −11.11 | 69.33 | −28.06 | 31.72 | 1.292 | 19.003 |

Under 30 K the mesh is too coarse for the few modes that count. By 350 K the strain from warming has passed 1.7% in the mean or 3% in one direction, and a theory of first order gives no value.

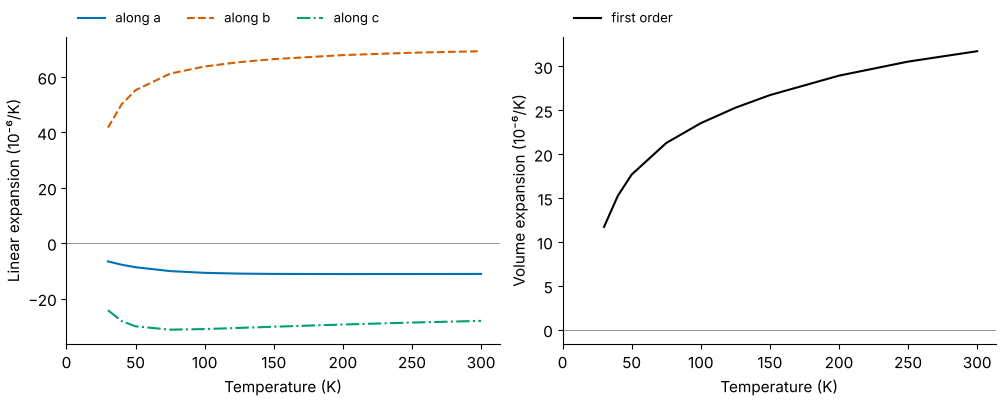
The coefficients of thermal expansion of S10, along the conventional cell's axes to first order (left) and of its volume (right). The first-order curves end before the strain from warming passes 1.7% in the mean or 3% in one direction.

#### The quasi-harmonic approximation over volume

At each of these volumes the cell's shape and the atoms were relaxed in the static potential, and the phonons were calculated again. Energies are in meV per atom, the static one being measured from the static minimum.

| Change (%) | Volume (Å³/atom) | Static energy | Static pressure (GPa) | Lowest mode (THz) | Mean (THz) | Phonons' free energy at 0 K | 300 K | 600 K | 900 K | In the fit |
| --- | --- | --- | --- | --- | --- | --- | --- | --- | --- | --- |
| −3.5 | 13.716 | 2.46 | 1.498 | 0.74i | 11.747 | 72.88 | 39.35 | −52.73 | −180.73 | no |
| −2.0 | 13.929 | 0.85 | 0.916 | 0.77i | 11.681 | 72.47 | 38.35 | −54.56 | −183.39 | no |
| −1.0 | 14.071 | 0.22 | 0.492 | 0.83i | 11.636 | 72.19 | 37.70 | −55.68 | −185.00 | no |
| 0.0 | 14.213 | 0.00 | 0.001 | 0.85i | 11.596 | 71.94 | 37.29 | −56.31 | −185.82 | no |
| 1.0 | 14.355 | 0.25 | −0.551 | 0.85i | 11.558 | 71.70 | 36.67 | −57.50 | −187.66 | no |
| 2.0 | 14.497 | 0.97 | −1.076 | 0.82i | 11.522 | 71.48 | 36.18 | −58.39 | −188.99 | no |
| 3.5 | 14.710 | 2.90 | −1.817 | 0.82i | 11.469 | 71.16 | 36.76 | −56.42 | −185.40 | no |
| 5.0 | 14.924 | 5.70 | −2.410 | 0.79i | 11.440 | 70.97 | 35.34 | −59.80 | −191.02 | no |
| 7.0 | 15.208 | 10.71 | −3.236 | 0.75i | 11.388 | 70.64 | 34.79 | −60.73 | −192.37 | no |
| 9.5 | 15.563 | 13.55 | −4.116 | 0.73i | 11.337 | 70.33 | 35.23 | −59.60 | −190.58 | no |

Modes that are imaginary or under 0.1 THz are left out of the sums, and take their entropy with them. So the fit uses the longest run of volumes round the static one in which a real lowest mode keeps a third of its frequency, the share that is left out changes by under 0.05%, the cell relaxed, and the results lie on smooth curves.

Fewer than five volumes remain, or the least free energy lies outside them even at 0 K, so this route gives no value.

#### Error bars

The first-order calculation was repeated with a supercell of 1248 atoms, a mesh of 6×4×4 and strains of ±1.0%. Its lowest mode is 0.72i THz. At 300 K the two runs give the following.

| Run | α along a (10⁻⁶/K) | along b | along c | α volume | γ = αBV/Cv | Static B (GPa) | Cp (J/(K mol of atoms)) | Entropy (J/(K mol of atoms)) |
| --- | --- | --- | --- | --- | --- | --- | --- | --- |
| Main | −11.11 | 69.33 | −28.06 | 31.72 | 0.82 | 55.43 | 19.00 | 22.33 |
| Repeated | −18.53 | 77.66 | −0.87 | 61.34 | 1.53 | 53.81 | 21.27 | 22.40 |

| Value | Source | Arithmetic | Change |
| --- | --- | --- | --- |
| Volume expansion, first order (10⁻⁶/K) | supercell, mesh and strain | 61.34 − 31.72 | 29.62 |
| Grüneisen parameter, αBV/Cv | supercell, mesh and strain | 1.53 − 0.82 | 0.71 |
| Cp (J/(K mol of atoms)) | supercell, mesh and strain | 21.27 − 19.00 | 2.27 |
| Cp (J/(K mol of atoms)) | the expansion's bar | 2 × 29.62/162.51 × 0.54, which is Cp − Cv; 162.51 is the sum of the principal expansions without their signs | 0.20 |
| Vibrational entropy (J/(K mol of atoms)) | supercell, mesh and strain | 22.40 − 22.33 | 0.07 |
| Static bulk modulus (GPa) | supercell, mesh and strain | 53.81 − 55.43 | −1.62 |

A value's bar is the root of the sum of the squares of its changes, and at least one in the last place that is printed.

### The polymorph's values

| At 300 K | Value | Error bar | The bar covers |
| --- | --- | --- | --- |
| Volume expansion, first order (10⁻⁶/K) | 31.7 | ±29.6 | supercell, mesh and strain |
| Grüneisen parameter, αBV/Cv | 0.82 | ±0.71 | supercell, mesh and strain |
| Cp (J/(K mol of atoms)) | 19.00 | ±2.28 | supercell, mesh and strain; the expansion's bar |
| Vibrational entropy (J/(K mol of atoms)) | 22.33 | ±0.07 | supercell, mesh and strain |
| Static bulk modulus (GPa) | 55.4 | ±1.6 | supercell, mesh and strain |
| Cp (J/(g K)) | 0.391 | ±0.047 | supercell, mesh and strain; the expansion's bar |
| Debye temperature of the hot limit, from the mean square frequency (K) | 922 | not calculated | nothing |

The linear expansion of S10 at 300 K, to first order and in 10⁻⁶/K, is:

| Run | Along a | Along b | Along c | Least principal value | Middle | Greatest |
| --- | --- | --- | --- | --- | --- | --- |
| Main | −11.1 | 69.3 | −28.1 | −65.3 | −0.1 | 97.1 |
| Repeated with other settings | −18.5 | 77.7 | −0.9 | −65.2 | −0.2 | 126.7 |

As a test, six supercells were drawn from the harmonic phonons' own distribution of displacements, with zero-point motion. This is the rms force that the harmonic constants miss in them, as a share of the whole, at the first of 100, 300 and 600 K where it passes 40%. The test's supercell is smaller than the phonons', and has harmonic constants of its own. A large share need not shift an element's mean frequency much.

| T (K) | All atoms of S10 | O | Se | Ta |
| --- | --- | --- | --- | --- |
| 100 | 52% | 60% | 21% | 23% |

No bar covers anharmonicity beyond the quasi-harmonic level or the functional's error. For S10 the route over volume gave too little to compare with, so the expansion's bar lacks the two theories' difference, which may be its largest part. With the force constants interpolated between the supercell's own wave vectors, S10 has imaginary modes down to 1.09i THz, which are left out of any sum that meets them. At q = (0, 1/2, 1/2) in the conventional cell's reciprocal axes, interpolation gives 0.83i THz, and a supercell that holds that wave vector gives 0.77i THz. So the structure may distort when cold, and values that hang on the lowest modes are unsure. The potential has no spins, so magnetic order, its heat capacity and its coupling to the lattice are left out. In S10 52% of the rms force at 100 K isn't harmonic, so its values at that temperature and above are rough. No separate long-range electric term is added to the phonons, so the splitting of longitudinal from transverse optical modes is missing at Γ and rough near it. Values above room temperature assume that the phase survives.



## Thermal conductivity of the lattice of polymorph S10

The phonons here are calculated in the learned interatomic potential that was used for the structure search.

Phonons carry heat in two ways. Each mode travels as a particle until it is scattered, which gives κ = Σ c·v·v·τ/V from its heat capacity c, group velocity v and lifetime τ. Where branches lie closer together than their widths, heat also passes between them like a wave. That second part, the coherence, comes from the terms of the Green–Kubo formula that join two different branches at one wave vector, each weighted by a Lorentzian of their difference in frequency with the sum of their widths. It is negligible in simple crystals, but its share grows with temperature, and it can dominate in large or soft cells. Both need the modes' widths, and so the cubic part of the energy.

### Polymorph S10

The structure (52 atoms in the primitive cell) is at rest in the potential, and its harmonic constants come from a supercell of 3016 atoms.

#### How anharmonic it is

Six supercells were drawn at each temperature from the harmonic phonons' own distribution of displacements, with zero-point motion and without modes under 0.3 THz. The measure is the rms of the force that the harmonic constants miss, over the rms of the whole force. The test's supercell is smaller than the phonons', and has harmonic constants of its own. Perturbation theory is taken here to be rough where that passes 0.4.

| T (K) | All atoms | O | Se | Ta |
| --- | --- | --- | --- | --- |
| 100 | 0.516 | 0.598 | 0.209 | 0.232 |
| 300 | 0.656 | 0.755 | 0.318 | 0.286 |
| 600 | 0.991 | 0.995 | 0.688 | 0.434 |

#### Third-order force constants

Each atom of the primitive cell was moved by ±0.03 Å along each axis, together with each atom within 5.38 Å of it, in a supercell of 104 atoms. That took 86,832 supercells. From the force F on a third atom, Φ = −[F(+,+) − F(+,−) − F(−,+) + F(−,−)]/(4h²), where h is the step. The constants were kept for the 59,620 ordered sets of three atoms, the first in the primitive cell, that all lie within that range of one another. They should not depend on the order of the three, and averaging over the orders changed them by 0.21%. They should also sum to zero over any one atom, since moving the whole crystal costs nothing. The cut-off breaks that rule slightly, and restoring it changed them by 1.44%.

#### Widths

A mode decays into two others, or merges with one, at a rate given by the golden rule, and its width is that rate over 2π. The sum runs over a mesh of 80 wave vectors, of which 42 are distinct, with tetrahedra for the conservation of energy. Natural isotopes add a width that doesn't depend on temperature. Widths here are full widths in THz, and a lifetime is τ = 1/(2π × width). These are the optical modes at Γ. The rule fails for a mode that is wider than its frequency, and overstates the isotopes' width in a flat branch. No separate long-range electric term is added to the phonons, so the splitting of longitudinal from transverse optical modes is missing at Γ and rough near it.

| Mode | THz | Width at 100 K | 300 K | 600 K | From isotopes | Lifetime at 300 K (ps) |
| --- | --- | --- | --- | --- | --- | --- |
| 4 | 0.42 | 0.0522 | 0.1662 | 0.3351 | 0.0000 | 0.957 |
| 5 | 0.66 | 0.1763 | 0.5861 | overdamped | 0.0000 | 0.272 |
| 6 | 0.96 | 0.1289 | 0.4029 | 0.8093 | 0.0000 | 0.395 |
| 7 | 1.03 | 0.0786 | 0.2546 | 0.5173 | 0.0000 | 0.625 |
| 8 | 1.25 | 0.1794 | 0.5566 | 1.1201 | 0.0000 | 0.286 |
| 9 | 1.46 | 0.1604 | 0.4977 | 0.9995 | 0.0001 | 0.320 |
| 10 | 1.58 | 0.0615 | 0.1983 | 0.4007 | 0.0001 | 0.802 |
| 11 | 1.66 | 0.0993 | 0.3126 | 0.6315 | 0.0001 | 0.509 |
| 12 | 1.77 | 0.0754 | 0.2374 | 0.4791 | 0.0000 | 0.670 |
| 13 | 1.86 | 0.1590 | 0.4874 | 0.9780 | 0.0001 | 0.326 |
| 14 | 1.87 | 0.1346 | 0.4145 | 0.8322 | 0.0001 | 0.384 |
| 15 | 1.98 | 0.0745 | 0.2463 | 0.4998 | 0.0001 | 0.646 |
| 16 | 2.03 | 0.1124 | 0.3734 | 0.7580 | 0.0001 | 0.426 |
| 17 | 2.26 | 0.0383 | 0.1272 | 0.2583 | 0.0001 | 1.25 |
| 18 | 2.39 | 0.0408 | 0.1372 | 0.2789 | 0.0003 | 1.16 |
| 19 | 2.41 | 0.0457 | 0.1446 | 0.2922 | 0.0002 | 1.10 |
| 20 | 2.42 | 0.0832 | 0.2693 | 0.5453 | 0.0002 | 0.590 |
| 21 | 2.70 | 0.0623 | 0.1979 | 0.3997 | 0.0004 | 0.803 |
| 22 | 2.77 | 0.1348 | 0.4359 | 0.8820 | 0.0001 | 0.365 |
| 23 | 2.78 | 0.1951 | 0.6005 | 1.2073 | 0.0004 | 0.265 |
| 24 | 2.87 | 0.1117 | 0.3504 | 0.7071 | 0.0010 | 0.453 |
| 25 | 2.91 | 0.2762 | 0.8171 | 1.6327 | 0.0024 | 0.194 |
| 26 | 3.12 | 0.0922 | 0.2959 | 0.5999 | 0.0004 | 0.537 |
| 27 | 3.13 | 0.0699 | 0.2296 | 0.4649 | 0.0006 | 0.691 |
| 28 | 3.28 | 0.0814 | 0.2627 | 0.5316 | 0.0002 | 0.605 |
| 29 | 3.37 | 0.1097 | 0.3722 | 0.7597 | 0.0002 | 0.427 |
| 30 | 3.49 | 0.1038 | 0.3296 | 0.6671 | 0.0005 | 0.482 |
| 31 | 3.62 | 0.1357 | 0.4443 | 0.9034 | 0.0001 | 0.358 |
| 32 | 3.65 | 0.0831 | 0.2696 | 0.5477 | 0.0005 | 0.589 |
| 33 | 3.70 | 0.0564 | 0.1862 | 0.3786 | 0.0012 | 0.849 |
| 34 | 3.84 | 0.0883 | 0.2877 | 0.5845 | 0.0003 | 0.553 |
| 35 | 3.89 | 0.0640 | 0.2172 | 0.4430 | 0.0005 | 0.731 |
| 36 | 4.07 | 0.0553 | 0.1832 | 0.3733 | 0.0008 | 0.865 |
| 37 | 4.13 | 0.0638 | 0.2186 | 0.4502 | 0.0011 | 0.724 |
| 38 | 4.17 | 0.0908 | 0.3115 | 0.6362 | 0.0008 | 0.510 |
| 39 | 4.21 | 0.0578 | 0.1961 | 0.4015 | 0.0013 | 0.807 |
| 40 | 4.30 | 0.0795 | 0.2596 | 0.5274 | 0.0005 | 0.612 |
| 41 | 4.60 | 0.0677 | 0.2375 | 0.4877 | 0.0008 | 0.668 |
| 42 | 4.64 | 0.1072 | 0.3419 | 0.6929 | 0.0002 | 0.465 |
| 43 | 4.81 | 0.0802 | 0.2627 | 0.5347 | 0.0003 | 0.605 |
| 44 | 4.86 | 0.0948 | 0.3164 | 0.6450 | 0.0004 | 0.502 |
| 45 | 4.90 | 0.0808 | 0.2741 | 0.5606 | 0.0002 | 0.580 |
| 46 | 5.11 | 0.1261 | 0.4197 | 0.8549 | 0.0004 | 0.379 |
| 47 | 5.37 | 0.1427 | 0.4665 | 0.9485 | 0.0001 | 0.341 |
| 48 | 5.45 | 0.0890 | 0.2965 | 0.6053 | 0.0003 | 0.536 |
| 49 | 5.66 | 0.1605 | 0.5060 | 1.0235 | 0.0004 | 0.314 |
| 50 | 5.69 | 0.1173 | 0.3813 | 0.7764 | 0.0006 | 0.417 |
| 51 | 5.84 | 0.1388 | 0.4426 | 0.8976 | 0.0006 | 0.359 |
| 52 | 6.05 | 0.1519 | 0.5025 | 1.0241 | 0.0002 | 0.317 |
| 53 | 6.19 | 0.2393 | 0.7309 | 1.4728 | 0.0000 | 0.218 |
| 54 | 6.28 | 0.2570 | 0.7681 | 1.5417 | 0.0007 | 0.207 |
| 55 | 6.35 | 0.1371 | 0.4496 | 0.9182 | 0.0011 | 0.353 |
| 56 | 6.55 | 0.1651 | 0.5256 | 1.0655 | 0.0019 | 0.302 |
| 57 | 6.59 | 0.1098 | 0.3564 | 0.7311 | 0.0018 | 0.444 |
| 58 | 6.63 | 0.2048 | 0.6543 | 1.3288 | 0.0021 | 0.242 |
| 59 | 6.80 | 0.1730 | 0.5470 | 1.1072 | 0.0005 | 0.291 |
| 60 | 6.86 | 0.1969 | 0.6428 | 1.3118 | 0.0004 | 0.247 |
| 61 | 7.13 | 0.1911 | 0.5913 | 1.1987 | 0.0060 | 0.266 |
| 62 | 7.19 | 0.1440 | 0.4579 | 0.9322 | 0.0006 | 0.347 |
| 63 | 7.25 | 0.1899 | 0.5995 | 1.2189 | 0.0007 | 0.265 |
| 64 | 7.31 | 0.1940 | 0.5945 | 1.2060 | 0.0020 | 0.267 |
| 65 | 7.59 | 0.2045 | 0.6345 | 1.2863 | 0.0005 | 0.251 |
| 66 | 7.65 | 0.2216 | 0.6817 | 1.3818 | 0.0003 | 0.233 |
| 67 | 7.76 | 0.1782 | 0.5529 | 1.1218 | 0.0019 | 0.287 |
| 68 | 7.79 | 0.3198 | 0.9673 | 1.9503 | 0.0015 | 0.164 |
| 69 | 7.97 | 0.1962 | 0.6010 | 1.2216 | 0.0004 | 0.265 |
| 70 | 8.11 | 0.2323 | 0.7011 | 1.4240 | 0.0061 | 0.225 |
| 71 | 8.13 | 0.2151 | 0.6390 | 1.2889 | 0.0010 | 0.249 |
| 72 | 8.18 | 0.1977 | 0.6165 | 1.2536 | 0.0006 | 0.258 |
| 73 | 8.26 | 0.1206 | 0.3683 | 0.7515 | 0.0008 | 0.431 |
| 74 | 8.36 | 0.1647 | 0.5136 | 1.0450 | 0.0011 | 0.309 |
| 75 | 8.51 | 0.1724 | 0.5070 | 1.0377 | 0.0019 | 0.313 |
| 76 | 8.55 | 0.4121 | 1.2094 | 2.4317 | 0.0044 | 0.131 |
| 77 | 8.62 | 0.3338 | 0.9675 | 1.9503 | 0.0026 | 0.164 |
| 78 | 8.84 | 0.2783 | 0.8320 | 1.6865 | 0.0007 | 0.191 |
| 79 | 8.96 | 0.3574 | 1.0216 | 2.0468 | 0.0006 | 0.156 |
| 80 | 9.14 | 0.1649 | 0.4757 | 0.9605 | 0.0009 | 0.334 |
| 81 | 9.21 | 0.3120 | 0.9169 | 1.8449 | 0.0017 | 0.173 |
| 82 | 9.33 | 0.2204 | 0.6548 | 1.3269 | 0.0004 | 0.243 |
| 83 | 9.47 | 0.3259 | 0.9205 | 1.8416 | 0.0015 | 0.173 |
| 84 | 9.73 | 0.2562 | 0.7077 | 1.4154 | 0.0030 | 0.224 |
| 85 | 9.74 | 0.2149 | 0.6416 | 1.3226 | 0.0026 | 0.247 |
| 86 | 9.83 | 0.2180 | 0.6324 | 1.2739 | 0.0006 | 0.251 |
| 87 | 10.19 | 0.1631 | 0.4726 | 0.9542 | 0.0000 | 0.337 |
| 88 | 10.49 | 0.1354 | 0.3727 | 0.7499 | 0.0012 | 0.426 |
| 89 | 10.64 | 0.1365 | 0.3947 | 0.7995 | 0.0039 | 0.399 |
| 90 | 10.67 | 0.1921 | 0.5495 | 1.1153 | 0.0019 | 0.289 |
| 91 | 10.82 | 0.1568 | 0.4433 | 0.8887 | 0.0043 | 0.356 |
| 92 | 10.95 | 0.1196 | 0.3515 | 0.7260 | 0.0037 | 0.448 |
| 93 | 11.10 | 0.1215 | 0.3526 | 0.7301 | 0.0021 | 0.449 |
| 94 | 11.15 | 0.1804 | 0.5145 | 1.0385 | 0.0023 | 0.308 |
| 95 | 11.18 | 0.0963 | 0.2742 | 0.5541 | 0.0120 | 0.556 |
| 96 | 11.45 | 0.1699 | 0.4480 | 0.9045 | 0.0012 | 0.354 |
| 97 | 11.49 | 0.1295 | 0.3559 | 0.7221 | 0.0018 | 0.445 |
| 98 | 11.51 | 0.1402 | 0.3909 | 0.7873 | 0.0018 | 0.405 |
| 99 | 11.84 | 0.1830 | 0.4740 | 0.9459 | 0.0035 | 0.333 |
| 100 | 11.91 | 0.1188 | 0.3055 | 0.6129 | 0.0006 | 0.520 |
| 101 | 11.97 | 0.1905 | 0.5281 | 1.0632 | 0.0030 | 0.300 |
| 102 | 12.35 | 0.2084 | 0.5386 | 1.0753 | 0.0051 | 0.293 |
| 103 | 12.38 | 0.2011 | 0.5800 | 1.1684 | 0.0022 | 0.273 |
| 104 | 12.58 | 0.2214 | 0.6050 | 1.2180 | 0.0021 | 0.262 |
| 105 | 12.62 | 0.2001 | 0.5459 | 1.1024 | 0.0004 | 0.291 |
| 106 | 12.70 | 0.2074 | 0.5912 | 1.1894 | 0.0051 | 0.267 |
| 107 | 12.79 | 0.1697 | 0.4639 | 0.9317 | 0.0082 | 0.337 |
| 108 | 12.84 | 0.1495 | 0.4270 | 0.8651 | 0.0068 | 0.367 |
| 109 | 13.04 | 0.1906 | 0.4994 | 0.9972 | 0.0020 | 0.317 |
| 110 | 13.06 | 0.2033 | 0.5223 | 1.0382 | 0.0005 | 0.304 |
| 111 | 13.28 | 0.1801 | 0.4899 | 0.9844 | 0.0030 | 0.323 |
| 112 | 13.35 | 0.1876 | 0.4718 | 0.9363 | 0.0043 | 0.334 |
| 113 | 13.39 | 0.1847 | 0.4450 | 0.8798 | 0.0038 | 0.355 |
| 114 | 13.54 | 0.1382 | 0.3484 | 0.6905 | 0.0031 | 0.453 |
| 115 | 13.73 | 0.1785 | 0.4376 | 0.8684 | 0.0100 | 0.356 |
| 116 | 13.90 | 0.2192 | 0.5875 | 1.1749 | 0.0055 | 0.268 |
| 117 | 13.97 | 0.1448 | 0.3747 | 0.7519 | 0.0024 | 0.422 |
| 118 | 14.09 | 0.1684 | 0.4081 | 0.8077 | 0.0763 | 0.329 |
| 119 | 14.70 | 0.6357 | 1.8347 | 3.7276 | 0.0010 | 0.0867 |
| 120 | 14.71 | 0.6489 | 1.9112 | 3.8937 | 0.0009 | 0.0832 |
| 121 | 15.21 | 0.2496 | 0.5746 | 1.1320 | 0.0149 | 0.270 |
| 122 | 16.48 | 0.1540 | 0.3503 | 0.7005 | 0.0006 | 0.453 |
| 123 | 18.32 | 0.2535 | 0.6774 | 1.3997 | 0.0009 | 0.235 |
| 124 | 20.29 | 0.2001 | 0.4499 | 0.8963 | 0.0082 | 0.347 |
| 125 | 20.40 | 0.2690 | 0.6297 | 1.2566 | 0.0098 | 0.249 |
| 126 | 20.77 | 0.2262 | 0.4824 | 0.9458 | 0.0003 | 0.330 |
| 127 | 21.10 | 0.1759 | 0.3578 | 0.6974 | 0.0550 | 0.386 |
| 128 | 21.35 | 0.2007 | 0.4840 | 0.9978 | 0.0094 | 0.323 |
| 129 | 21.37 | 0.2310 | 0.5953 | 1.2167 | 0.0074 | 0.264 |
| 130 | 21.52 | 0.2394 | 0.5224 | 1.0254 | 0.0115 | 0.298 |
| 131 | 21.71 | 0.1898 | 0.4833 | 1.0164 | 0.0217 | 0.315 |
| 132 | 21.71 | 0.1875 | 0.4458 | 0.8972 | 0.0112 | 0.348 |
| 133 | 21.89 | 0.2407 | 0.6494 | 1.4087 | 0.0065 | 0.243 |
| 134 | 21.95 | 0.2218 | 0.4948 | 0.9838 | 0.0098 | 0.315 |
| 135 | 23.04 | 0.1870 | 0.4058 | 0.8074 | 0.0535 | 0.347 |
| 136 | 23.46 | 0.3057 | 0.5448 | 0.9978 | 0.0000 | 0.292 |
| 137 | 24.30 | 0.1790 | 0.4164 | 0.8303 | 0.0042 | 0.378 |
| 138 | 24.42 | 0.0399 | 0.0931 | 0.1824 | 0.0664 | 0.998 |
| 139 | 25.94 | 0.1862 | 0.3520 | 0.6543 | 0.0034 | 0.448 |
| 140 | 25.97 | 0.1609 | 0.2839 | 0.5153 | 0.0507 | 0.476 |
| 141 | 26.51 | 0.0893 | 0.1693 | 0.3124 | 0.0120 | 0.878 |
| 142 | 26.62 | 0.1329 | 0.2945 | 0.5610 | 0.0172 | 0.511 |
| 143 | 27.54 | 0.2011 | 0.3637 | 0.6627 | 0.0168 | 0.418 |
| 144 | 27.54 | 0.2071 | 0.3921 | 0.7187 | 0.0144 | 0.392 |
| 145 | 28.25 | 0.2669 | 0.4397 | 0.7707 | 0.0072 | 0.356 |
| 146 | 28.46 | 0.4066 | 0.6154 | 1.0537 | 0.0003 | 0.259 |
| 147 | 29.17 | 0.5859 | 0.8173 | 1.3532 | 0.0185 | 0.190 |
| 148 | 29.31 | 0.5275 | 0.7927 | 1.3486 | 0.0000 | 0.201 |
| 149 | 30.11 | 0.6988 | 1.0268 | 1.7237 | 0.0103 | 0.153 |
| 150 | 30.29 | 0.5289 | 1.0494 | 1.9350 | 0.0306 | 0.147 |
| 151 | 30.55 | 0.4001 | 0.6902 | 1.2223 | 0.0344 | 0.220 |
| 152 | 30.92 | 0.4272 | 0.6012 | 0.9914 | 0.0387 | 0.249 |
| 153 | 31.00 | 0.1719 | 0.2778 | 0.4810 | 0.0050 | 0.563 |
| 154 | 31.64 | 0.7482 | 0.9962 | 1.6027 | 0.0618 | 0.150 |
| 155 | 47.52 | 0.0000 | 0.0000 | 0.0000 | the rule fails | none |
| 156 | 48.00 | 0.0000 | 0.0001 | 0.0001 | the rule fails | none |

Over the whole mesh at 300 K, with the branches numbered by frequency and the means weighted by heat capacity:

| Branch | Mean THz | Heat capacity (kJ/(m³ K)) | Mean speed (km/s) | Mean width (THz) | Particle conductivity (mW/(m K)) |
| --- | --- | --- | --- | --- | --- |
| 1 | 0.61 | 13.3 | 2.636 | 0.3273 | 40.5 |
| 2 | 0.84 | 18.0 | 1.587 | 0.2624 | 26.8 |
| 3 | 1.00 | 18.4 | 1.280 | 0.2353 | 19.0 |
| 4 | 1.13 | 18.6 | 1.299 | 0.2147 | 14.0 |
| 5 | 1.26 | 18.6 | 0.857 | 0.2450 | 4.9 |
| 6 | 1.37 | 18.6 | 0.691 | 0.3065 | 3.2 |
| 7 | 1.47 | 18.6 | 0.993 | 0.2687 | 5.7 |
| 8 | 1.56 | 18.6 | 0.744 | 0.2710 | 3.4 |
| 9 | 1.67 | 18.6 | 0.756 | 0.3369 | 3.6 |
| 10 | 1.76 | 18.6 | 0.571 | 0.4018 | 1.3 |
| 11 | 1.84 | 18.5 | 0.757 | 0.2975 | 2.7 |
| 12 | 1.93 | 18.5 | 0.753 | 0.2683 | 3.2 |
| 13 | 2.02 | 18.5 | 0.815 | 0.2479 | 4.1 |
| 14 | 2.10 | 18.5 | 0.910 | 0.2579 | 6.5 |
| 15 | 2.18 | 18.5 | 0.776 | 0.1966 | 5.7 |
| 16 | 2.26 | 18.5 | 0.931 | 0.1945 | 6.8 |
| 17 | 2.36 | 18.5 | 0.712 | 0.1943 | 4.2 |
| 18 | 2.45 | 18.4 | 0.790 | 0.2304 | 3.9 |
| 19 | 2.55 | 18.4 | 0.726 | 0.2904 | 2.8 |
| 20 | 2.63 | 18.4 | 0.671 | 0.2912 | 2.7 |
| 21 | 2.72 | 18.4 | 0.668 | 0.4729 | 2.2 |
| 22 | 2.84 | 18.4 | 0.596 | 0.3428 | 1.4 |
| 23 | 2.92 | 18.3 | 0.429 | 0.4243 | 0.6 |
| 24 | 2.99 | 18.3 | 0.543 | 0.4152 | 1.1 |
| 25 | 3.07 | 18.3 | 0.717 | 0.3474 | 2.6 |
| 26 | 3.16 | 18.3 | 0.487 | 0.2328 | 1.9 |
| 27 | 3.24 | 18.3 | 0.631 | 0.2802 | 2.2 |
| 28 | 3.33 | 18.2 | 0.739 | 0.3171 | 3.5 |
| 29 | 3.43 | 18.2 | 0.708 | 0.2951 | 3.3 |
| 30 | 3.57 | 18.2 | 0.565 | 0.2783 | 1.5 |
| 31 | 3.66 | 18.2 | 0.608 | 0.2795 | 1.9 |
| 32 | 3.75 | 18.1 | 0.346 | 0.2503 | 0.6 |
| 33 | 3.85 | 18.1 | 0.490 | 0.2328 | 1.3 |
| 34 | 3.94 | 18.1 | 0.399 | 0.2541 | 0.8 |
| 35 | 4.02 | 18.0 | 0.409 | 0.2442 | 0.9 |
| 36 | 4.10 | 18.0 | 0.439 | 0.2298 | 1.0 |
| 37 | 4.17 | 18.0 | 0.386 | 0.2327 | 0.8 |
| 38 | 4.25 | 18.0 | 0.433 | 0.2427 | 1.1 |
| 39 | 4.32 | 18.0 | 0.456 | 0.2447 | 1.0 |
| 40 | 4.42 | 17.9 | 0.551 | 0.2558 | 1.6 |
| 41 | 4.54 | 17.9 | 0.563 | 0.2515 | 1.5 |
| 42 | 4.63 | 17.8 | 0.498 | 0.2821 | 1.2 |
| 43 | 4.72 | 17.8 | 0.675 | 0.2935 | 1.8 |
| 44 | 4.91 | 17.7 | 0.549 | 0.2830 | 1.2 |
| 45 | 5.09 | 17.7 | 0.462 | 0.3108 | 0.9 |
| 46 | 5.21 | 17.6 | 0.509 | 0.3334 | 0.9 |
| 47 | 5.38 | 17.6 | 0.624 | 0.3522 | 1.3 |
| 48 | 5.49 | 17.5 | 0.524 | 0.3382 | 1.0 |
| 49 | 5.65 | 17.5 | 0.531 | 0.3869 | 0.9 |
| 50 | 5.76 | 17.4 | 0.321 | 0.5019 | 0.3 |
| 51 | 5.86 | 17.4 | 0.371 | 0.4938 | 0.5 |
| 52 | 5.96 | 17.3 | 0.450 | 0.4975 | 0.5 |
| 53 | 6.14 | 17.2 | 0.360 | 0.5761 | 0.3 |
| 54 | 6.31 | 17.2 | 0.522 | 0.6390 | 0.6 |
| 55 | 6.44 | 17.1 | 0.460 | 0.6308 | 0.4 |
| 56 | 6.54 | 17.1 | 0.424 | 0.5453 | 0.4 |
| 57 | 6.65 | 17.0 | 0.426 | 0.5558 | 0.4 |
| 58 | 6.75 | 17.0 | 0.417 | 0.5050 | 0.4 |
| 59 | 6.86 | 16.9 | 0.628 | 0.5450 | 0.9 |
| 60 | 7.00 | 16.8 | 0.531 | 0.5754 | 0.5 |
| 61 | 7.11 | 16.8 | 0.505 | 0.5902 | 0.6 |
| 62 | 7.21 | 16.7 | 0.425 | 0.5995 | 0.4 |
| 63 | 7.31 | 16.7 | 0.406 | 0.6261 | 0.3 |
| 64 | 7.43 | 16.6 | 0.467 | 0.6791 | 0.4 |
| 65 | 7.54 | 16.6 | 0.449 | 0.6585 | 0.4 |
| 66 | 7.68 | 16.5 | 0.465 | 0.6523 | 0.4 |
| 67 | 7.80 | 16.4 | 0.539 | 0.6501 | 0.6 |
| 68 | 7.88 | 16.4 | 0.415 | 0.6395 | 0.3 |
| 69 | 8.01 | 16.3 | 0.364 | 0.8004 | 0.2 |
| 70 | 8.10 | 16.3 | 0.304 | 0.7724 | 0.1 |
| 71 | 8.20 | 16.2 | 0.511 | 0.7176 | 0.4 |
| 72 | 8.30 | 16.2 | 0.299 | 0.6148 | 0.2 |
| 73 | 8.44 | 16.1 | 0.437 | 0.6317 | 0.3 |
| 74 | 8.53 | 16.0 | 0.372 | 0.7477 | 0.3 |
| 75 | 8.60 | 16.0 | 0.422 | 0.7251 | 0.3 |
| 76 | 8.67 | 16.0 | 0.234 | 0.8343 | 0.1 |
| 77 | 8.78 | 15.9 | 0.329 | 0.8372 | 0.2 |
| 78 | 8.90 | 15.8 | 0.481 | 0.7340 | 0.3 |
| 79 | 9.07 | 15.7 | 0.415 | 0.9523 | 0.2 |
| 80 | 9.18 | 15.7 | 0.326 | 0.8053 | 0.1 |
| 81 | 9.29 | 15.6 | 0.336 | 0.7417 | 0.2 |
| 82 | 9.46 | 15.5 | 0.382 | 0.7827 | 0.2 |
| 83 | 9.58 | 15.4 | 0.373 | 0.6478 | 0.3 |
| 84 | 9.75 | 15.3 | 0.265 | 0.6959 | 0.1 |
| 85 | 9.83 | 15.3 | 0.487 | 0.6086 | 0.6 |
| 86 | 9.98 | 15.2 | 0.654 | 0.4780 | 0.9 |
| 87 | 10.24 | 15.0 | 0.308 | 0.4047 | 0.2 |
| 88 | 10.48 | 14.9 | 0.385 | 0.4547 | 0.3 |
| 89 | 10.62 | 14.8 | 0.427 | 0.4482 | 0.4 |
| 90 | 10.72 | 14.7 | 0.415 | 0.4310 | 0.4 |
| 91 | 10.84 | 14.6 | 0.432 | 0.4134 | 0.4 |
| 92 | 10.93 | 14.6 | 0.352 | 0.4120 | 0.4 |
| 93 | 11.00 | 14.5 | 0.339 | 0.4155 | 0.3 |
| 94 | 11.11 | 14.5 | 0.371 | 0.3853 | 0.3 |
| 95 | 11.19 | 14.4 | 0.385 | 0.3875 | 0.4 |
| 96 | 11.29 | 14.3 | 0.484 | 0.4050 | 0.7 |
| 97 | 11.38 | 14.3 | 0.501 | 0.3850 | 0.7 |
| 98 | 11.54 | 14.2 | 0.778 | 0.4424 | 1.2 |
| 99 | 11.67 | 14.1 | 0.796 | 0.3505 | 1.7 |
| 100 | 11.87 | 14.0 | 0.455 | 0.4436 | 0.5 |
| 101 | 12.03 | 13.8 | 0.535 | 0.4640 | 0.7 |
| 102 | 12.20 | 13.7 | 0.431 | 0.4331 | 0.4 |
| 103 | 12.35 | 13.6 | 0.316 | 0.5107 | 0.2 |
| 104 | 12.53 | 13.5 | 0.334 | 0.6190 | 0.2 |
| 105 | 12.68 | 13.4 | 0.263 | 0.4948 | 0.1 |
| 106 | 12.77 | 13.3 | 0.192 | 0.4484 | 0.1 |
| 107 | 12.82 | 13.3 | 0.269 | 0.4683 | 0.1 |
| 108 | 12.93 | 13.2 | 0.206 | 0.4885 | 0.1 |
| 109 | 13.01 | 13.2 | 0.241 | 0.4988 | 0.1 |
| 110 | 13.12 | 13.1 | 0.244 | 0.5047 | 0.1 |
| 111 | 13.21 | 13.0 | 0.168 | 0.5069 | 0.0 |
| 112 | 13.31 | 13.0 | 0.281 | 0.4905 | 0.2 |
| 113 | 13.41 | 12.9 | 0.341 | 0.4279 | 0.2 |
| 114 | 13.53 | 12.8 | 0.415 | 0.4109 | 0.3 |
| 115 | 13.64 | 12.7 | 0.465 | 0.4384 | 0.4 |
| 116 | 13.80 | 12.6 | 0.235 | 0.4616 | 0.1 |
| 117 | 13.87 | 12.6 | 0.373 | 0.4219 | 0.3 |
| 118 | 14.11 | 12.4 | 0.133 | 0.4806 | 0.0 |
| 119 | 15.08 | 11.7 | 0.219 | 0.9131 | 0.1 |
| 120 | 16.05 | 11.1 | 2.217 | 0.9537 | 6.1 |
| 121 | 17.01 | 10.4 | 5.058 | 1.0930 | 14.7 |
| 122 | 17.63 | 10.0 | 5.360 | 1.1089 | 14.3 |
| 123 | 19.49 | 8.8 | 3.465 | 0.7812 | 10.6 |
| 124 | 20.27 | 8.3 | 0.978 | 0.6336 | 0.9 |
| 125 | 20.51 | 8.2 | 0.525 | 0.6748 | 0.2 |
| 126 | 20.99 | 7.9 | 0.695 | 0.4902 | 0.5 |
| 127 | 21.10 | 7.8 | 0.586 | 0.4816 | 0.4 |
| 128 | 21.31 | 7.7 | 0.437 | 0.5570 | 0.2 |
| 129 | 21.42 | 7.6 | 0.375 | 0.4945 | 0.2 |
| 130 | 21.52 | 7.6 | 0.351 | 0.4945 | 0.1 |
| 131 | 21.63 | 7.5 | 0.441 | 0.4746 | 0.2 |
| 132 | 21.75 | 7.4 | 0.384 | 0.5161 | 0.1 |
| 133 | 21.94 | 7.3 | 0.445 | 0.5752 | 0.2 |
| 134 | 23.00 | 6.7 | 0.227 | 0.5010 | 0.1 |
| 135 | 23.29 | 6.6 | 0.402 | 0.6148 | 0.2 |
| 136 | 24.35 | 6.0 | 0.354 | 0.3685 | 0.4 |
| 137 | 24.58 | 5.9 | 0.753 | 0.3525 | 0.6 |
| 138 | 25.81 | 5.3 | 1.063 | 0.4067 | 2.2 |
| 139 | 25.99 | 5.2 | 0.431 | 0.3872 | 0.2 |
| 140 | 26.20 | 5.1 | 1.010 | 0.3552 | 2.4 |
| 141 | 26.58 | 4.9 | 0.509 | 0.2944 | 0.4 |
| 142 | 26.83 | 4.8 | 1.198 | 0.2868 | 3.9 |
| 143 | 27.49 | 4.6 | 0.478 | 0.3625 | 0.2 |
| 144 | 27.89 | 4.4 | 1.124 | 0.3525 | 1.1 |
| 145 | 28.18 | 4.3 | 1.144 | 0.4054 | 1.2 |
| 146 | 28.68 | 4.1 | 1.618 | 0.6085 | 1.4 |
| 147 | 29.12 | 3.9 | 0.945 | 0.6766 | 0.3 |
| 148 | 29.64 | 3.7 | 0.952 | 0.8130 | 0.3 |
| 149 | 30.11 | 3.6 | 0.832 | 1.1134 | 0.2 |
| 150 | 30.30 | 3.5 | 0.856 | 1.0837 | 0.3 |
| 151 | 30.58 | 3.4 | 0.614 | 0.8688 | 0.1 |
| 152 | 30.92 | 3.3 | 0.416 | 0.5087 | 0.1 |
| 153 | 31.07 | 3.2 | 0.668 | 0.4933 | 0.4 |
| 154 | 31.61 | 3.1 | 0.550 | 0.8307 | 0.1 |
| 155 | 47.51 | 0.5 | 0.019 | the rule fails | 0.0 |
| 156 | 47.99 | 0.5 | 0.032 | the rule fails | 0.0 |

The heat capacity comes to 2.16 MJ/(m³ K), and the last column to 0.297 W/(m K). The mean mode moves at 0.61 km/s and has a width of 0.46 THz, against a mean spacing between branches of 48.00/156 = 0.31 THz. Weighted by the particle conductivity, the median speed is 2.14 km/s, the median lifetime 0.59 ps and the median mean free path 1.1 nm.

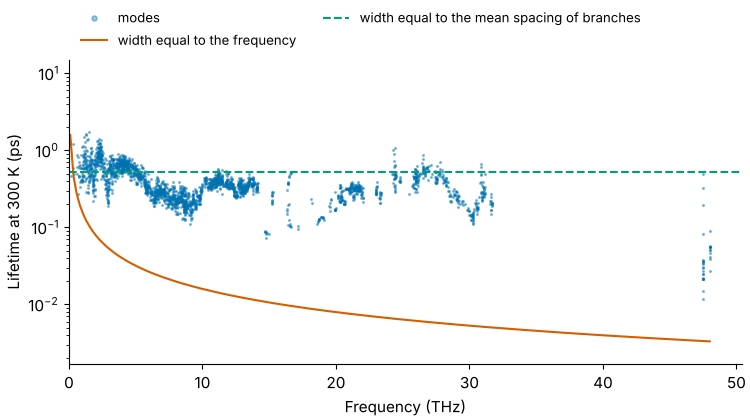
The lifetimes at 300 K of 2,500 modes of S10, picked at random from the mesh's distinct wave vectors. Modes below the dashed line overlap their neighbours, as do some above it where branches crowd. Below the solid line a mode would hardly oscillate, and 1 of those drawn lies there. The short lifetimes in flat branches from 47.5 THz up are probably artefacts of the rule for isotopes, which fails there.

#### The conductivity

Conductivities are in W/(m K). x, y and z are the Cartesian axes in which the conventional cell's unit vectors are a = (1.000, 0.001, −0.001), b = (−0.007, 1.000, 0.000), c = (−0.004, −0.043, 0.999).

| T (K) | xx | yy | zz | yz | xz | xy | Mean as particles | Mean between branches | Mean in total | Width ÷ frequency, capped at 100%, mean by heat capacity |
| --- | --- | --- | --- | --- | --- | --- | --- | --- | --- | --- |
| 50 | 1.657 | 1.107 | 1.513 | −0.229 | −0.211 | −0.029 | 1.180 | 0.246 | 1.426 | 2.1% |
| 100 | 1.258 | 1.004 | 1.162 | −0.329 | −0.090 | −0.021 | 0.651 | 0.490 | 1.141 | 3.5% |
| 150 | 1.193 | 1.043 | 1.129 | −0.375 | −0.056 | −0.017 | 0.468 | 0.654 | 1.122 | 4.8% |
| 200 | 1.218 | 1.089 | 1.139 | −0.399 | −0.041 | −0.016 | 0.382 | 0.766 | 1.149 | 6.0% |
| 300 | 1.274 | 1.168 | 1.185 | −0.423 | −0.027 | −0.015 | 0.297 | 0.912 | 1.209 | 8.3% |
| 400 | 1.295 | 1.229 | 1.231 | −0.436 | −0.020 | −0.015 | 0.246 | 1.005 | 1.251 | 10.5% |
| 500 | 1.297 | 1.275 | 1.267 | −0.442 | −0.016 | −0.014 | 0.210 | 1.070 | 1.280 | 12.7% |
| 600 | 1.293 | 1.310 | 1.297 | −0.446 | −0.013 | −0.013 | 0.182 | 1.118 | 1.300 | 14.9% |
| 750 | 1.285 | 1.352 | 1.334 | −0.448 | −0.009 | −0.012 | 0.151 | 1.173 | 1.324 | 18.2% |
| 900 | 1.280 | 1.386 | 1.365 | −0.448 | −0.006 | −0.011 | 0.129 | 1.215 | 1.344 | 21.4% |

At 300 K the principal values are 0.752, 1.28 and 1.60, and the terms between branches give 75% of the mean. From 300 to 600 K the mean goes as T to the power 0.10, where particles with a classical heat capacity would give −1. The value at 50 K hangs on few modes, and is the least sure.

With the heat capacity C, the mean conductivity gives the diffusivity κ/C, which sets how fast a change of temperature spreads, and the effusivity √(κC), which sets how much heat a surface takes up.

| T (K) | κ (W/(m K)) | C (MJ/(m³ K)) | Diffusivity (mm²/s) | Effusivity (W √s/(m² K)) |
| --- | --- | --- | --- | --- |
| 100 | 1.14 | 1.05 | 1.09 | 1100 |
| 300 | 1.21 | 2.16 | 0.560 | 1620 |
| 600 | 1.30 | 2.63 | 0.495 | 1850 |

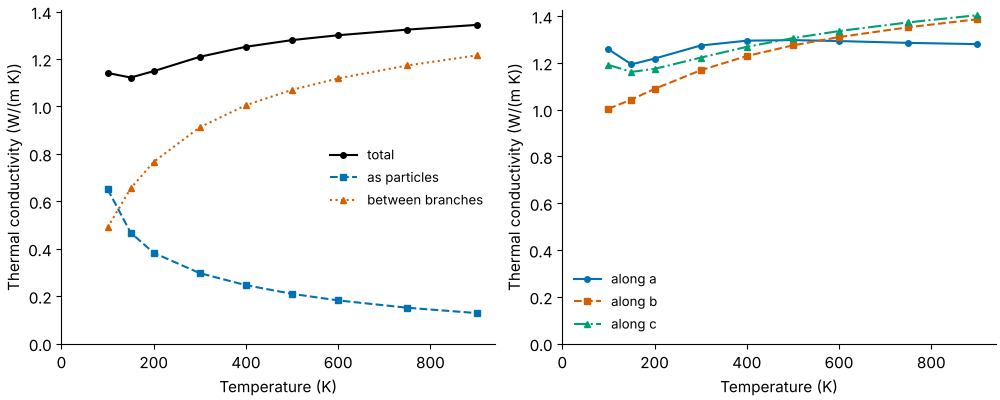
The lattice's thermal conductivity of S10, from the first run (on a mesh, with Lorentzian lines), as the mean over directions with its two parts (left), and in total along the conventional cell's axes (right).

#### Which phonons carry it

| Frequency (THz) | Particle conductivity at 300 K (mW/(m K)) |
| --- | --- |
| 0.00 to 2.40 | 157.6 |
| 2.40 to 4.80 | 43.4 |
| 4.80 to 7.20 | 11.7 |
| 7.20 to 9.60 | 6.0 |
| 9.60 to 12.00 | 9.9 |
| 12.00 to 14.40 | 3.5 |
| 14.40 to 16.80 | 17.1 |
| 16.80 to 19.20 | 18.3 |
| 19.20 to 21.60 | 12.9 |
| 21.60 to 24.00 | 0.7 |
| 24.00 to 26.41 | 5.7 |
| 26.41 to 28.81 | 7.8 |
| 28.81 to 31.21 | 2.1 |
| 31.21 to 33.61 | 0.1 |
| 33.61 to 36.01 | 0.0 |
| 36.01 to 38.41 | 0.0 |
| 38.41 to 40.81 | 0.0 |
| 40.81 to 43.21 | 0.0 |
| 43.21 to 45.61 | 0.0 |
| 45.61 to 48.01 | 0.0 |

| Mean free path up to (nm) | Share of the particle conductivity |
| --- | --- |
| 0.060 | 0.2% |
| 0.12 | 1.7% |
| 0.24 | 7.0% |
| 0.48 | 19.6% |
| 0.96 | 46.0% |
| 1.9 | 67.9% |
| 3.9 | 79.2% |
| 7.7 | 94.8% |

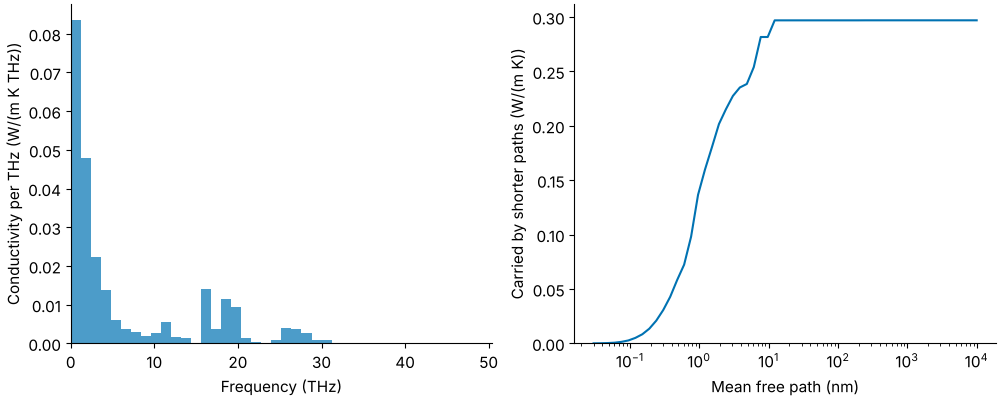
Which phonons of S10 carry the particle part of the conductivity at 300 K, by frequency (left) and accumulated over mean free path (right). Half of it comes from under 2.2 THz, and half from paths shorter than 1.1 nm.

Walls a distance L apart add a rate of about v/L to each mode. This is the mean conductivity with them, taking the terms between branches as unchanged, beside that of an isotopically pure crystal.

| T (K) | Large crystal | L = 10 nm | L = 30 nm | L = 100 nm | L = 1,000 nm | No isotopes |
| --- | --- | --- | --- | --- | --- | --- |
| 100 | 1.14 | 0.887 | 1.01 | 1.09 | 1.13 | 1.14 |
| 300 | 1.21 | 1.16 | 1.19 | 1.20 | 1.21 | 1.21 |
| 600 | 1.30 | 1.28 | 1.29 | 1.30 | 1.30 | 1.31 |

#### Convergence

At 300 K, as means over directions in W/(m K):

| Run | Wave vectors | Range of the constants (Å) | As particles | Between branches | Total |
| --- | --- | --- | --- | --- | --- |
| Main | 80 | 5.38 | 0.297 | 0.912 | 1.209 |
| Coarser mesh | 36 | 5.38 | 0.275 | 0.846 | 1.121 |
| Coarser mesh and shorter range | 36 | 4.41 | 0.237 | 0.859 | 1.095 |

The runs' differences give an error bar on the mean at 300 K. Where the finer mesh gives more, what a mesh misses is taken to go as its spacing.

| Source | Arithmetic | Change (W/(m K)) |
| --- | --- | --- |
| Mesh, carried on to an endless one | (1.209 − 1.121)/(∛(80/36) − 1) | 0.289 |
| Range of the constants | 1.095 − 1.121 | −0.026 |

The root of the sum of their squares is 0.290 W/(m K).

A finite mesh misses the longest sound waves, and relaxation times treat collisions that keep the crystal momentum as if they resisted the flow. Both tend to make the value too low, and leaving out four-phonon scattering and defects makes it too high.

### The polymorph's values

At 300 K the mean is 1.2 ± 0.3 W/(m K). That bar is the mean's alone, and covers the mesh and the range of the third-order constants, but those constants weren't tested against DFT for S10. It doesn't cover the harmonic supercell's size, four-phonon scattering, the shift of frequencies with temperature or defects, which may matter more.

At 300 K S10 conducts 1.27, 1.17 and 1.22 W/(m K) along its conventional axes a, b and c. Half of its particle part comes from mean free paths under 1.1 nm, and grains of 30 nm would bring the mean down to 1.19 W/(m K).

In S10 the modes' widths at 300 K average 8% of their frequencies, counting none as over 100%, and modes wider than their frequency hold 0.0% of the heat capacity. The theory takes the widths to be small, so the value is far rougher than its bar. With the force constants interpolated between the supercell's own wave vectors, S10 has imaginary modes down to 1.09i THz, which are left out of any sum that meets them. At q = (0, 1/2, 1/2) in the conventional cell's reciprocal axes, interpolation gives 0.83i THz, and a supercell that holds that wave vector gives 0.77i THz. So the structure may distort when cold, and values that hang on the lowest modes are unsure. The potential has no spins, so magnetic order, its heat capacity and its coupling to the lattice are left out. In S10 52% of the rms force at 100 K isn't harmonic, so its values at that temperature and above are rough. No separate long-range electric term is added to the phonons, so the splitting of longitudinal from transverse optical modes is missing at Γ and rough near it. The values are for a perfect crystal, and assume that the phase survives at each temperature.

The terms between branches here have Lorentzian lines, which overstate the pairs of modes that lie far apart in frequency. A rough test took the modes as damped oscillators instead, with 16 wave vectors, a small supercell and the widths found before. At 300 K it lowers the mean conductivity of S10 by 11%, or 14% in the worst direction. So the values with Lorentzians are probably too high by about that much, which their bars don't cover.

## Inelastic neutron scattering of polymorph S10

The phonons here are calculated in the learned interatomic potential that was used for the structure search.

A neutron that creates a phonon loses that phonon's energy, so the scattering at each momentum transfer Q maps the spectrum. For one mode of angular frequency ω and eigenvector e, the strength is |Σ b·exp(−Q·U·Q/2)·(Q·e)/√m|²·(n + 1)·ħ/(2ω). Σ runs over the primitive cell's N atoms, b is the natural element's coherent scattering length in pymatgen's table, U the atom's mean square displacement, m its mass and n the mode's occupation. The dynamical matrix is taken at Q with the atoms' positions in its phases, so e already holds the phase factor through which the atoms interfere. S(Q, E) is the sum of the strengths in an energy bin, averaged over the directions of Q, and divided by N and by the bin's width. Modes under 0.1 THz are left out.

### Polymorph S10

The phonons are the learned potential's, from a supercell of 3016 atoms. In each of 40 shells of Q, 0.25 1/Å thick, 100 vectors were drawn at random. The table gives S(Q, E) in thousandths of fm² per meV and atom, averaged over ranges of Q in 1/Å. Empty rows are skipped. Below the optical modes the scattering comes from few of the vectors, and is the least sure. Warming fills the low modes, but its thermal factor also weakens every one-phonon line, so the warm spectrum can lie under the cold one at high energies.

| Energy (meV) | 20 K, Q 0 to 2 | 20 K, Q 2 to 4 | 20 K, Q 4 to 6 | 20 K, Q 6 to 8 | 20 K, Q 8 to 10 | 300 K, Q 2 to 10 |
| --- | --- | --- | --- | --- | --- | --- |
| 0.0 to 2.6 | 1.8 | 24.1 | 81.0 | 131.8 | 140.4 | 393.8 |
| 2.6 to 5.2 | 6.0 | 45.0 | 138.6 | 219.4 | 245.3 | 377.6 |
| 5.2 to 7.7 | 6.9 | 55.8 | 141.2 | 217.6 | 273.7 | 298.2 |
| 7.7 to 10.3 | 6.3 | 39.1 | 111.0 | 192.3 | 235.9 | 198.7 |
| 10.3 to 12.9 | 4.2 | 36.9 | 98.3 | 152.0 | 195.0 | 122.5 |
| 12.9 to 15.5 | 3.0 | 25.7 | 71.0 | 118.9 | 166.5 | 107.2 |
| 15.5 to 18.1 | 3.4 | 26.1 | 75.9 | 122.0 | 180.8 | 107.8 |
| 18.1 to 20.6 | 1.6 | 14.2 | 39.1 | 65.3 | 93.2 | 52.5 |
| 20.6 to 23.2 | 1.1 | 12.3 | 31.5 | 54.3 | 80.2 | 39.1 |
| 23.2 to 25.8 | 1.7 | 15.7 | 39.3 | 63.9 | 88.3 | 39.0 |
| 25.8 to 28.4 | 1.2 | 13.9 | 36.5 | 58.6 | 84.3 | 35.2 |
| 28.4 to 31.0 | 1.4 | 12.7 | 33.4 | 55.6 | 82.7 | 32.4 |
| 31.0 to 33.6 | 1.6 | 12.9 | 32.3 | 56.3 | 83.2 | 31.4 |
| 33.6 to 36.1 | 1.9 | 13.9 | 36.3 | 61.6 | 91.4 | 33.5 |
| 36.1 to 38.7 | 1.7 | 10.6 | 27.2 | 46.6 | 68.1 | 24.0 |
| 38.7 to 41.3 | 1.3 | 9.2 | 22.1 | 40.8 | 59.2 | 21.1 |
| 41.3 to 43.9 | 0.8 | 5.8 | 14.7 | 24.9 | 37.5 | 13.1 |
| 43.9 to 46.5 | 1.8 | 12.1 | 32.0 | 56.2 | 80.4 | 29.0 |
| 46.5 to 49.0 | 1.3 | 7.4 | 18.9 | 32.2 | 48.6 | 16.9 |
| 49.0 to 51.6 | 1.1 | 6.0 | 15.5 | 27.8 | 41.5 | 14.0 |
| 51.6 to 54.2 | 2.1 | 9.9 | 25.6 | 45.1 | 65.4 | 21.4 |
| 54.2 to 56.8 | 1.9 | 8.4 | 21.7 | 40.0 | 55.1 | 19.0 |
| 56.8 to 59.4 | 1.0 | 5.1 | 12.3 | 21.7 | 31.9 | 10.7 |
| 59.4 to 61.9 | 0.1 | 0.4 | 1.0 | 1.5 | 2.0 | 0.9 |
| 61.9 to 64.5 | 0.3 | 1.7 | 4.2 | 7.9 | 10.9 | 3.9 |
| 64.5 to 67.1 | 0.1 | 0.3 | 0.8 | 1.4 | 2.1 | 0.8 |
| 67.1 to 69.7 | 0.3 | 1.5 | 3.7 | 7.4 | 10.1 | 3.5 |
| 69.7 to 72.3 | 0.0 | 0.3 | 0.9 | 1.1 | 2.1 | 0.8 |
| 72.3 to 74.8 | 0.0 | 0.3 | 0.8 | 1.1 | 1.3 | 0.6 |
| 74.8 to 77.4 | 0.1 | 0.6 | 1.4 | 2.3 | 3.3 | 1.3 |
| 77.4 to 80.0 | 0.1 | 0.6 | 1.4 | 2.8 | 4.2 | 1.5 |
| 80.0 to 82.6 | 0.1 | 0.7 | 1.8 | 3.1 | 4.8 | 1.8 |
| 82.6 to 85.2 | 0.2 | 2.1 | 5.9 | 10.0 | 15.6 | 5.6 |
| 85.2 to 87.7 | 0.3 | 2.5 | 5.6 | 10.9 | 14.9 | 5.1 |
| 87.7 to 90.3 | 0.5 | 5.6 | 13.3 | 24.7 | 34.9 | 11.5 |
| 90.3 to 92.9 | 0.1 | 1.1 | 2.6 | 4.8 | 6.6 | 2.4 |
| 92.9 to 95.5 | 0.1 | 1.1 | 2.5 | 4.5 | 6.1 | 2.1 |
| 95.5 to 98.1 | 0.1 | 1.0 | 2.5 | 4.3 | 6.5 | 2.3 |
| 98.1 to 100.7 | 0.0 | 0.2 | 0.4 | 1.0 | 1.0 | 0.4 |
| 100.7 to 103.2 | 0.2 | 1.8 | 3.6 | 7.6 | 10.6 | 3.7 |
| 103.2 to 105.8 | 0.0 | 0.0 | 0.1 | 0.1 | 0.2 | 0.1 |
| 105.8 to 108.4 | 0.3 | 2.4 | 5.5 | 10.1 | 14.6 | 4.7 |
| 108.4 to 111.0 | 0.4 | 1.7 | 4.1 | 8.0 | 11.7 | 3.6 |
| 111.0 to 113.6 | 0.1 | 0.5 | 1.5 | 2.9 | 4.0 | 1.2 |
| 113.6 to 116.1 | 0.3 | 1.5 | 3.5 | 7.0 | 10.1 | 3.0 |
| 116.1 to 118.7 | 0.3 | 1.3 | 2.9 | 5.2 | 7.7 | 2.4 |
| 118.7 to 121.3 | 0.3 | 1.2 | 2.7 | 5.1 | 7.6 | 2.6 |
| 121.3 to 123.9 | 0.2 | 0.8 | 2.0 | 3.8 | 5.7 | 1.7 |
| 123.9 to 126.5 | 0.4 | 1.7 | 4.1 | 7.9 | 11.5 | 3.5 |
| 126.5 to 129.0 | 0.4 | 1.9 | 4.2 | 8.6 | 12.3 | 4.2 |
| 129.0 to 131.6 | 0.2 | 0.7 | 1.9 | 3.7 | 5.5 | 1.9 |
| 196.1 to 198.7 | 0.1 | 1.4 | 1.9 | 2.1 | 4.3 | 0.4 |

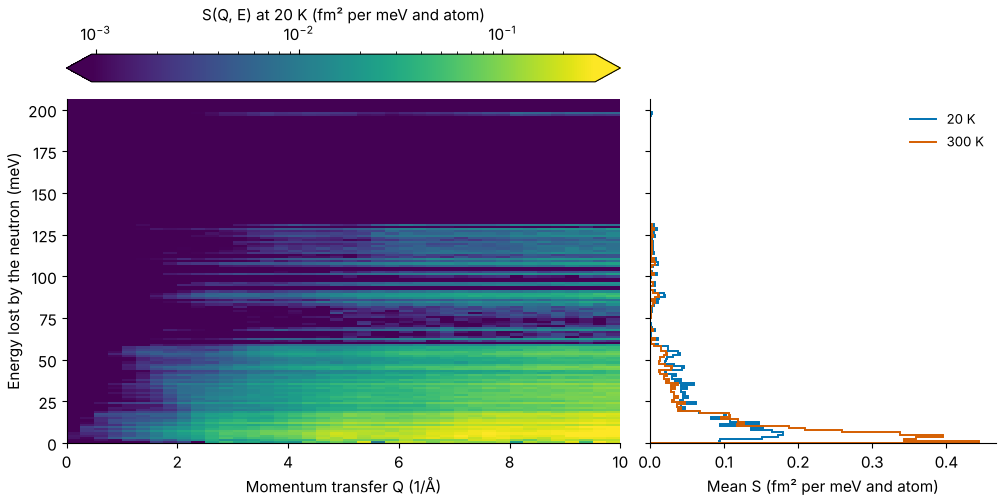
The coherent one-phonon scattering by a powder of S10 at 20 K (left, on a logarithmic scale), and its mean over Q from 2 to 10 1/Å at two temperatures (right). The speckle comes from sampling 100 vectors in each shell of Q.

These are the peaks of the mean spectrum at 20 K. A peak is a bin, 1.29 meV wide, that stands over three combined standard errors above the dip between it and any higher one. The search starts after the first bin that lies wholly above 0.1 THz, and at most the ten highest are listed.

| Energy (meV) | THz | S (fm² per meV and atom) | Standard error of S over ten batches of directions |
| --- | --- | --- | --- |
| 5.8 | 1.40 | 0.1796 | ±0.0028 |
| 9.7 | 2.34 | 0.1524 | ±0.0030 |
| 12.3 | 2.96 | 0.1469 | ±0.0015 |
| 17.4 | 4.21 | 0.1029 | ±0.0006 |
| 21.3 | 5.15 | 0.0471 | ±0.0007 |
| 23.9 | 5.77 | 0.0629 | ±0.0012 |
| 27.7 | 6.71 | 0.0511 | ±0.0008 |
| 32.9 | 7.96 | 0.0501 | ±0.0006 |
| 35.5 | 8.58 | 0.0591 | ±0.0006 |
| 45.8 | 11.08 | 0.0465 | ±0.0005 |

### Limits

As a test, six supercells were drawn from the harmonic phonons' own distribution of displacements, with zero-point motion. This is the rms force that the harmonic constants miss in them, as a share of the whole, at the first of 100, 300 and 600 K where it passes 40%. The test's supercell is smaller than the phonons', and has harmonic constants of its own. A large share need not shift an element's mean frequency much.

| T (K) | All atoms of S10 | O | Se | Ta |
| --- | --- | --- | --- | --- |
| 100 | 52% | 60% | 21% | 23% |

The bars cover the sampling alone. Incoherent scattering, absorption, scattering by several phonons and the modes' widths are left out, as is which Q and E an instrument can reach. With the force constants interpolated between the supercell's own wave vectors, S10 has imaginary modes down to 1.09i THz, which are left out of any sum that meets them. At q = (0, 1/2, 1/2) in the conventional cell's reciprocal axes, interpolation gives 0.83i THz, and a supercell that holds that wave vector gives 0.77i THz. So the structure may distort when cold, and values that hang on the lowest modes are unsure. In S10 52% of the rms force at 100 K isn't harmonic, so its values at that temperature and above are rough. No separate long-range electric term is added to the phonons, so the splitting of longitudinal from transverse optical modes is missing at Γ and rough near it. The potential has no spins, and magnetic scattering is left out.

## Powder patterns and thermal motion of polymorph S10

DFT here is VASP in r²SCAN+rVV10.

The phonons here are calculated in the learned interatomic potential that was used for the structure search.

A powder pattern is how a laboratory would recognise the phase. The lines' places follow from the cell by Bragg's law, λ = 2d sin θ, and their strengths from the structure factor F = Σ f·exp(−2π² g·U·g)·exp(2πi g·r), summed over the atoms. Here g is the reciprocal vector of length 1/d, r an atom's place, U its tensor of mean square displacements, and f its scattering strength. For X-rays f starts at the atomic number and falls with sin θ/λ, and for neutrons it's a fixed length, which doesn't grow with the atomic number. Both come from standard tables for neutral, natural atoms. The wavelength is set to λ = 1.5406 Å (copper Kα₁) throughout.

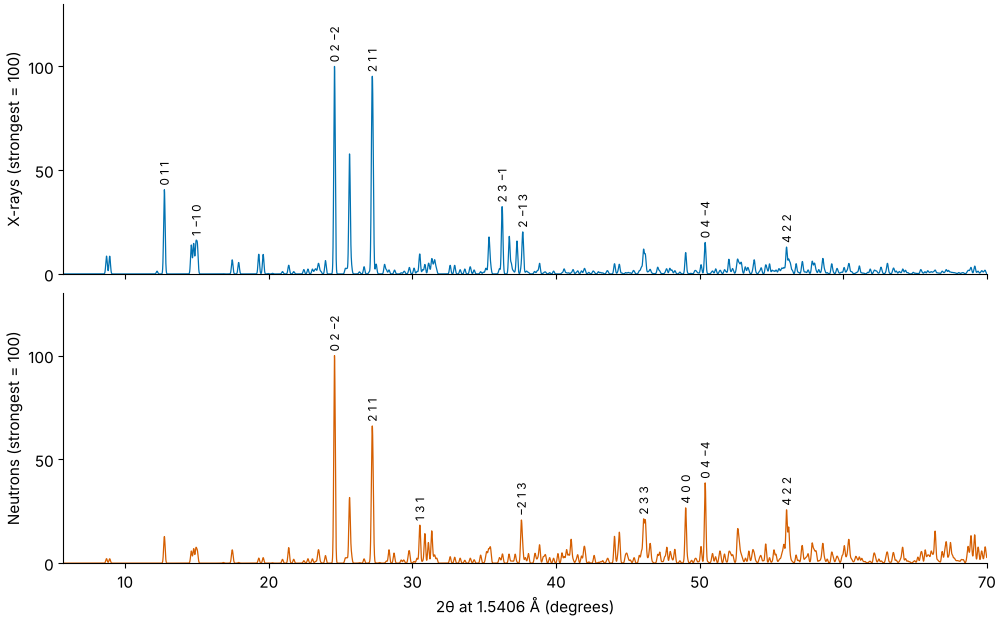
The calculated powder pattern of S10, for X-rays (top) and neutrons (bottom). Lines are given a full width of 0.12°, and some strong peaks are labelled, in the conventional cell of S10, by the reflection that adds the most at their top.

### Polymorph S10

DFT's static cell, in P1, has a = 7.451, b = 9.947 and c = 9.972 Å, with α = 92.8°, β = 90.1° and γ = 90.4°. The thermal strain comes from the learned potential's phonons in twelve strained cells. To first order it is the elastic compliance times Σ E·γ/V, where E is a mode's energy with its zero-point part, γ its Grüneisen tensor and V the volume. At 300 K that gives −0.31%, 2.17% and −0.62% along a, b and c. The cell then has a = 7.429, b = 10.164 and c = 9.911 Å, with α = 92.4°, β = 91.1° and γ = 88.7°, which is 1.2% larger in volume. The fractional coordinates are left as DFT's.

#### Thermal motion

An atom of mass m has U = Σ E·e·e*/(m·ω²), averaged over the mesh's wave vectors and summed over the branches, where E is a mode's energy with its zero-point part and e the atom's part of its eigenvector. These come from the learned potential's harmonic phonons, on a mesh of 8×6×6. A finite mesh misses a little of the longest waves' motion. At 300 K the distinct sites have the following, in Å², with B = 8π²U for the mean.

| Element and Wyckoff letter | x | y | z | Least U | Middle | Greatest | Mean U | B |
| --- | --- | --- | --- | --- | --- | --- | --- | --- |
| O a | 0.2283 | 0.7931 | 0.7149 | 0.0164 | 0.0460 | 0.0645 | 0.0423 | 3.34 |
| O a | 0.7416 | 0.3308 | 0.2539 | 0.0479 | 0.1377 | 0.3404 | 0.1754 | 13.85 |
| O a | 0.7473 | 0.2438 | 0.3342 | 0.0481 | 0.1355 | 0.3286 | 0.1707 | 13.48 |
| O a | 0.2227 | 0.7104 | 0.7991 | 0.0162 | 0.0460 | 0.0648 | 0.0423 | 3.34 |
| O a | 0.4707 | 0.1362 | 0.1460 | 0.0064 | 0.0109 | 0.0328 | 0.0167 | 1.32 |
| O a | 0.9476 | 0.8669 | 0.8642 | 0.0056 | 0.0093 | 0.0253 | 0.0134 | 1.05 |
| O a | 0.2631 | 0.0919 | 0.3704 | 0.0097 | 0.0315 | 0.0588 | 0.0333 | 2.63 |
| O a | 0.7954 | 0.6250 | 0.9020 | 0.0087 | 0.0187 | 0.0532 | 0.0269 | 2.12 |
| O a | 0.2727 | 0.3568 | 0.0815 | 0.0091 | 0.0309 | 0.0585 | 0.0328 | 2.59 |
| O a | 0.7825 | 0.8909 | 0.6225 | 0.0092 | 0.0181 | 0.0566 | 0.0280 | 2.21 |
| O a | 0.1278 | 0.5940 | 0.0905 | 0.0089 | 0.0111 | 0.0339 | 0.0180 | 1.42 |
| O a | 0.6261 | 0.8687 | 0.3910 | 0.0084 | 0.0119 | 0.0595 | 0.0266 | 2.10 |
| O a | 0.1302 | 0.0797 | 0.6093 | 0.0090 | 0.0109 | 0.0326 | 0.0175 | 1.38 |
| O a | 0.3031 | 0.3013 | 0.7281 | 0.0054 | 0.0116 | 0.0179 | 0.0116 | 0.92 |
| O a | 0.7992 | 0.6790 | 0.2165 | 0.0055 | 0.0131 | 0.0152 | 0.0113 | 0.89 |
| O a | 0.2992 | 0.7223 | 0.3077 | 0.0055 | 0.0118 | 0.0175 | 0.0116 | 0.92 |
| O a | 0.6288 | 0.3979 | 0.8609 | 0.0083 | 0.0121 | 0.0586 | 0.0263 | 2.08 |
| O a | 0.4886 | 0.1176 | 0.5710 | 0.0084 | 0.0109 | 0.0362 | 0.0185 | 1.46 |
| O a | 0.9870 | 0.4175 | 0.8282 | 0.0095 | 0.0110 | 0.0245 | 0.0150 | 1.18 |
| O a | 0.8026 | 0.2135 | 0.6806 | 0.0053 | 0.0128 | 0.0156 | 0.0113 | 0.89 |
| O a | 0.4869 | 0.5616 | 0.1278 | 0.0084 | 0.0107 | 0.0357 | 0.0183 | 1.44 |
| O a | 0.9830 | 0.8281 | 0.4170 | 0.0098 | 0.0113 | 0.0238 | 0.0150 | 1.18 |
| O a | 0.2616 | 0.5591 | 0.5619 | 0.0065 | 0.0155 | 0.0228 | 0.0149 | 1.18 |
| O a | 0.5988 | 0.5899 | 0.4135 | 0.0057 | 0.0190 | 0.0474 | 0.0240 | 1.90 |
| O a | 0.5963 | 0.4029 | 0.5825 | 0.0055 | 0.0192 | 0.0457 | 0.0235 | 1.85 |
| O a | 0.0291 | 0.3445 | 0.5343 | 0.0071 | 0.0117 | 0.0334 | 0.0174 | 1.37 |
| O a | 0.5845 | 0.8562 | 0.8590 | 0.0057 | 0.0095 | 0.0282 | 0.0145 | 1.14 |
| O a | 0.0711 | 0.1464 | 0.1517 | 0.0062 | 0.0107 | 0.0194 | 0.0121 | 0.96 |
| O a | 0.0478 | 0.8678 | 0.1444 | 0.0064 | 0.0170 | 0.0222 | 0.0152 | 1.20 |
| O a | 0.5211 | 0.8481 | 0.1266 | 0.0056 | 0.0193 | 0.0341 | 0.0197 | 1.55 |
| O a | 0.0390 | 0.1468 | 0.8768 | 0.0065 | 0.0167 | 0.0215 | 0.0149 | 1.18 |
| O a | 0.5347 | 0.1277 | 0.8586 | 0.0056 | 0.0194 | 0.0344 | 0.0198 | 1.56 |
| O a | 0.5354 | 0.6663 | 0.6817 | 0.0067 | 0.0074 | 0.0968 | 0.0369 | 2.92 |
| O a | 0.0176 | 0.5335 | 0.3552 | 0.0071 | 0.0117 | 0.0338 | 0.0175 | 1.39 |
| O a | 0.7714 | 0.0317 | 0.0439 | 0.0046 | 0.0116 | 0.0266 | 0.0143 | 1.13 |
| O a | 0.2715 | 0.9731 | 0.9706 | 0.0045 | 0.0148 | 0.0212 | 0.0135 | 1.07 |
| O a | 0.8452 | 0.6110 | 0.6201 | 0.0077 | 0.0088 | 0.0298 | 0.0154 | 1.22 |
| O a | 0.2963 | 0.3697 | 0.3599 | 0.0060 | 0.0156 | 0.0651 | 0.0289 | 2.28 |
| Se a | 0.1513 | 0.4599 | 0.4618 | 0.0057 | 0.0073 | 0.0079 | 0.0069 | 0.55 |
| Se a | 0.6367 | 0.5630 | 0.5706 | 0.0056 | 0.0080 | 0.0118 | 0.0085 | 0.67 |
| Se a | 0.3118 | 0.5120 | 0.0251 | 0.0085 | 0.0092 | 0.0103 | 0.0093 | 0.74 |
| Se a | 0.8161 | 0.9378 | 0.4632 | 0.0069 | 0.0100 | 0.0123 | 0.0097 | 0.77 |
| Se a | 0.3090 | 0.0207 | 0.5174 | 0.0083 | 0.0091 | 0.0109 | 0.0094 | 0.75 |
| Se a | 0.8191 | 0.4616 | 0.9382 | 0.0072 | 0.0097 | 0.0125 | 0.0098 | 0.77 |
| Ta a | 0.2757 | 0.2189 | 0.2219 | 0.0045 | 0.0061 | 0.0150 | 0.0086 | 0.68 |
| Ta a | 0.7689 | 0.7688 | 0.7724 | 0.0047 | 0.0057 | 0.0140 | 0.0081 | 0.64 |
| Ta a | 0.0535 | 0.2437 | 0.7245 | 0.0060 | 0.0065 | 0.0108 | 0.0078 | 0.61 |
| Ta a | 0.5548 | 0.2481 | 0.7260 | 0.0054 | 0.0060 | 0.0105 | 0.0073 | 0.58 |
| Ta a | 0.0511 | 0.7186 | 0.2468 | 0.0060 | 0.0064 | 0.0109 | 0.0078 | 0.62 |
| Ta a | 0.5506 | 0.7219 | 0.2526 | 0.0057 | 0.0060 | 0.0102 | 0.0073 | 0.58 |
| Ta a | 0.5193 | 0.9943 | 0.9993 | 0.0042 | 0.0069 | 0.0080 | 0.0063 | 0.50 |
| Ta a | 0.0153 | 0.0012 | 0.0049 | 0.0040 | 0.0077 | 0.0082 | 0.0066 | 0.52 |

| T (K) | Mean U of O | Mean U of Se | Mean U of Ta |
| --- | --- | --- | --- |
| 0 | 0.0050 | 0.0014 | 0.0009 |
| 100 | 0.0110 | 0.0033 | 0.0027 |
| 200 | 0.0196 | 0.0061 | 0.0050 |
| 300 | 0.0286 | 0.0089 | 0.0075 |
| 400 | 0.0376 | 0.0118 | 0.0099 |
| 600 | 0.0560 | 0.0177 | 0.0148 |
| 900 | 0.0836 | 0.0264 | 0.0222 |

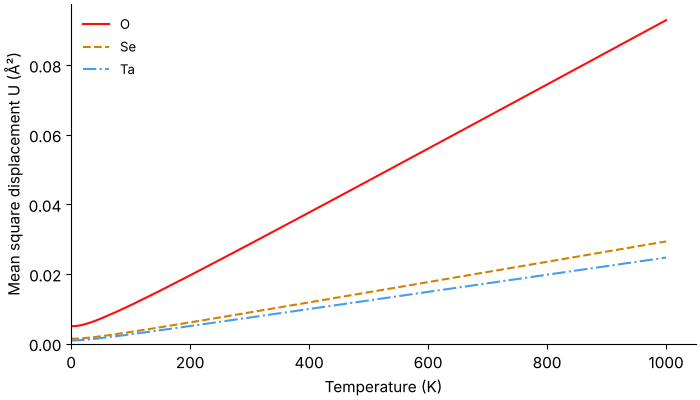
The harmonic mean square displacement along one direction in S10, averaged over directions and over each element's atoms. What remains at 0 K is zero-point motion.

#### The strongest X-ray line, worked through

For 0 2 −2, d = 3.6191 Å, so 2θ = 24.58° and sin θ/λ = 0.1382 per Å. Each element's sum is over its atoms in the calculated cell of 52, and holds their phases and thermal factors.

| Element | f (electrons) | Sum, real part | Imaginary part |
| --- | --- | --- | --- |
| O | 6.67 | 9.656 | −0.631 |
| Se | 29.72 | 5.803 | −0.261 |
| Ta | 66.06 | 7.693 | −0.398 |

Adding f times each sum gives |F| = 746.0 electrons. The line's strength is |F|² times the number of equivalent reflections, 2, times the Lorentz and polarisation factor (1 + cos²2θ)/(sin²θ·cos θ) = 41.3. Neutrons have the same form without the factor 1 + cos²2θ.

#### Lines

From 2θ = 3.1° to 70°, 354 distinct reflections reach 1% of the strongest for X-rays or for neutrons. These are the 150 strongest. Reflections that overlap are listed apart.

| h k l | d (Å) | 2θ (°) | Equivalents | X-ray F (electrons) | X-ray strength (strongest = 100) | Neutron F (fm) | Neutron strength (strongest = 100) |
| --- | --- | --- | --- | --- | --- | --- | --- |
| 0 1 0 | 10.1529 | 8.70 | 2 | 75.6 | 8.6 | 8.2 | 2.2 |
| 0 0 1 | 9.9007 | 8.92 | 2 | 77.4 | 8.5 | 8.3 | 2.1 |
| 0 1 1 | 6.9475 | 12.73 | 2 | 241.6 | 40.6 | 29.3 | 12.8 |
| 1 1 0 | 6.0596 | 14.61 | 2 | 162.4 | 13.9 | 22.6 | 5.8 |
| 1 0 −1 | 5.9926 | 14.77 | 2 | 168.0 | 14.5 | 24.9 | 6.9 |
| 1 −1 0 | 5.9299 | 14.93 | 2 | 165.2 | 13.7 | 24.8 | 6.7 |
| 1 0 1 | 5.8897 | 15.03 | 2 | 162.1 | 13.0 | 22.2 | 5.3 |
| 1 1 1 | 5.0805 | 17.44 | 2 | 51.2 | 1.0 | 22.4 | 4.0 |
| 0 2 0 | 5.0765 | 17.46 | 2 | 122.9 | 5.5 | 8.5 | 0.6 |
| 0 0 2 | 4.9504 | 17.90 | 2 | 126.2 | 5.5 | 6.5 | 0.3 |
| 0 2 −1 | 4.5944 | 19.30 | 2 | 178.6 | 9.5 | 19.2 | 2.4 |
| 0 1 −2 | 4.5232 | 19.61 | 2 | 180.8 | 9.4 | 20.4 | 2.7 |
| 1 0 −2 | 4.1537 | 21.37 | 2 | 99.1 | 2.4 | 28.6 | 4.4 |
| 1 −2 0 | 4.1472 | 21.41 | 2 | 92.9 | 2.1 | 25.4 | 3.5 |
| −1 2 1 | 3.7936 | 23.43 | 2 | 130.8 | 3.4 | 30.5 | 4.2 |
| −1 1 2 | 3.7825 | 23.50 | 2 | 124.2 | 3.0 | 29.8 | 4.0 |
| 2 0 0 | 3.7128 | 23.95 | 2 | 184.0 | 6.4 | 28.9 | 3.6 |
| 0 2 −2 | 3.6191 | 24.58 | 2 | 746.0 | 100.0 | 155.7 | 100.0 |
| 0 2 2 | 3.4738 | 25.62 | 2 | 589.6 | 57.2 | 90.3 | 31.1 |
| 2 0 1 | 3.4560 | 25.76 | 2 | 135.2 | 3.0 | 28.9 | 3.1 |
| 2 1 −1 | 3.3437 | 26.64 | 2 | 151.5 | 3.5 | 24.1 | 2.1 |
| 2 1 1 | 3.2785 | 27.18 | 2 | 641.6 | 59.8 | 112.1 | 42.8 |
| −2 1 1 | 3.2707 | 27.24 | 2 | 625.5 | 56.6 | 105.9 | 38.0 |
| 2 −1 1 | 3.2649 | 27.29 | 2 | 152.4 | 3.3 | 25.8 | 2.2 |
| 0 3 −1 | 3.2433 | 27.48 | 2 | 182.4 | 4.7 | 5.4 | 0.1 |
| 0 1 −3 | 3.1771 | 28.06 | 2 | 182.7 | 4.5 | 4.0 | 0.1 |
| −1 2 2 | 3.1430 | 28.37 | 2 | 118.5 | 1.9 | 44.8 | 6.3 |
| 1 3 0 | 3.1063 | 28.72 | 2 | 32.4 | 0.1 | 37.5 | 4.3 |
| 1 3 −1 | 3.0028 | 29.73 | 2 | 53.2 | 0.3 | 32.5 | 3.0 |
| 2 0 −2 | 2.9963 | 29.79 | 2 | 154.4 | 2.8 | 17.6 | 0.9 |
| 1 0 3 | 2.9958 | 29.80 | 2 | 32.8 | 0.1 | 35.7 | 3.6 |
| 2 2 −1 | 2.9295 | 30.49 | 2 | 179.1 | 3.6 | 24.9 | 1.7 |
| 1 3 1 | 2.9263 | 30.52 | 2 | 238.9 | 6.5 | 78.7 | 16.9 |
| 1 −1 3 | 2.8955 | 30.86 | 2 | 61.4 | 0.4 | 36.2 | 3.5 |
| −1 3 1 | 2.8939 | 30.87 | 2 | 193.7 | 4.2 | 63.7 | 10.8 |
| −1 1 3 | 2.8721 | 31.11 | 2 | 192.1 | 4.0 | 61.0 | 9.8 |
| 1 1 3 | 2.8517 | 31.34 | 2 | 230.2 | 5.7 | 70.7 | 13.0 |
| 2 −1 2 | 2.8331 | 31.55 | 2 | 169.7 | 3.0 | 28.4 | 2.1 |
| −2 2 1 | 2.8329 | 31.56 | 2 | 166.2 | 2.9 | 24.4 | 1.5 |
| 0 3 2 | 2.7420 | 32.63 | 2 | 205.5 | 4.1 | 35.9 | 3.1 |
| 0 2 3 | 2.7165 | 32.95 | 2 | 207.5 | 4.1 | 34.6 | 2.8 |
| 1 3 2 | 2.5793 | 34.75 | 2 | 112.5 | 1.1 | 42.5 | 3.9 |
| 1 2 3 | 2.5490 | 35.18 | 2 | 105.5 | 0.9 | 47.1 | 4.6 |
| 2 2 2 | 2.5403 | 35.30 | 2 | 127.2 | 1.3 | 52.2 | 5.7 |
| 0 4 0 | 2.5382 | 35.33 | 2 | 435.1 | 15.6 | 15.1 | 0.5 |
| −2 2 2 | 2.5330 | 35.41 | 2 | 172.9 | 2.5 | 44.9 | 4.2 |
| 2 3 0 | 2.5299 | 35.45 | 2 | 176.0 | 2.5 | 44.6 | 4.1 |
| 2 3 −1 | 2.4768 | 36.24 | 2 | 472.8 | 17.5 | 14.8 | 0.4 |
| 0 0 4 | 2.4752 | 36.26 | 2 | 425.5 | 14.1 | 17.5 | 0.6 |
| 2 0 3 | 2.4449 | 36.73 | 2 | 164.1 | 2.0 | 46.0 | 4.1 |
| 2 1 −3 | 2.4437 | 36.75 | 2 | 460.3 | 16.1 | 11.8 | 0.3 |
| 0 4 1 | 2.4348 | 36.89 | 2 | 255.2 | 4.9 | 22.0 | 0.9 |
| 3 1 0 | 2.4175 | 37.16 | 2 | 101.9 | 0.8 | 43.8 | 3.6 |
| 2 −3 1 | 2.4098 | 37.28 | 2 | 457.6 | 15.4 | 11.6 | 0.3 |
| −2 1 3 | 2.3921 | 37.57 | 2 | 110.8 | 0.9 | 71.8 | 9.6 |
| 3 0 1 | 2.3912 | 37.58 | 2 | 95.1 | 0.7 | 43.5 | 3.5 |
| −2 3 1 | 2.3896 | 37.61 | 2 | 118.2 | 1.0 | 65.0 | 7.8 |
| 1 −4 0 | 2.3853 | 37.68 | 2 | 92.9 | 0.6 | 49.6 | 4.6 |
| 2 −1 3 | 2.3853 | 37.68 | 2 | 474.2 | 16.1 | 19.6 | 0.7 |
| 0 1 4 | 2.3824 | 37.73 | 2 | 246.4 | 4.3 | 17.8 | 0.6 |
| 1 0 −4 | 2.3610 | 38.08 | 2 | 100.4 | 0.7 | 48.2 | 4.2 |
| 3 1 1 | 2.3338 | 38.55 | 2 | 59.7 | 0.2 | 43.6 | 3.4 |
| 0 3 3 | 2.3158 | 38.86 | 2 | 274.6 | 5.1 | 67.1 | 7.9 |
| 3 2 0 | 2.2450 | 40.13 | 2 | 20.6 | 0.0 | 52.8 | 4.6 |
| 3 0 −2 | 2.2301 | 40.41 | 2 | 52.8 | 0.2 | 52.0 | 4.4 |
| 0 4 2 | 2.2220 | 40.57 | 2 | 197.8 | 2.4 | 42.9 | 3.0 |
| 1 3 3 | 2.2126 | 40.75 | 2 | 39.9 | 0.1 | 45.8 | 3.4 |
| 3 −2 0 | 2.2052 | 40.89 | 2 | 53.9 | 0.2 | 46.2 | 3.4 |
| 3 0 2 | 2.1981 | 41.03 | 2 | 17.7 | 0.0 | 55.8 | 4.9 |
| 3 1 −2 | 2.1961 | 41.07 | 2 | 55.6 | 0.2 | 45.2 | 3.2 |
| 3 2 1 | 2.1733 | 41.52 | 2 | 154.9 | 1.4 | 48.7 | 3.7 |
| −3 1 2 | 2.1606 | 41.77 | 2 | 160.9 | 1.5 | 46.9 | 3.4 |
| 3 −2 1 | 2.1533 | 41.92 | 2 | 51.8 | 0.2 | 43.3 | 2.9 |
| −3 2 1 | 2.1517 | 41.95 | 2 | 154.6 | 1.4 | 43.7 | 2.9 |
| 3 1 2 | 2.1492 | 42.01 | 2 | 152.3 | 1.3 | 47.1 | 3.4 |
| 2 4 0 | 2.1179 | 42.66 | 2 | 117.3 | 0.7 | 49.9 | 3.7 |
| 0 4 −3 | 2.0530 | 44.07 | 2 | 273.7 | 3.8 | 93.1 | 12.1 |
| 2 0 4 | 2.0426 | 44.31 | 2 | 124.0 | 0.8 | 49.6 | 3.4 |
| 0 3 −4 | 2.0381 | 44.41 | 2 | 284.2 | 4.0 | 101.2 | 14.1 |
| −2 4 1 | 2.0201 | 44.83 | 2 | 16.4 | 0.0 | 45.9 | 2.9 |
| 0 5 1 | 1.9733 | 45.95 | 2 | 233.4 | 2.5 | 48.6 | 3.1 |
| 2 3 3 | 1.9675 | 46.10 | 2 | 490.7 | 11.0 | 121.7 | 19.2 |
| −2 3 3 | 1.9624 | 46.22 | 2 | 407.1 | 7.5 | 111.4 | 16.0 |
| 1 −3 4 | 1.9512 | 46.50 | 2 | 126.4 | 0.7 | 47.6 | 2.9 |
| 1 5 −1 | 1.9489 | 46.56 | 2 | 189.4 | 1.6 | 70.9 | 6.4 |
| 1 −5 1 | 1.9235 | 47.22 | 2 | 152.4 | 1.0 | 51.8 | 3.3 |
| 1 1 −5 | 1.9044 | 47.72 | 2 | 157.1 | 1.0 | 54.1 | 3.6 |
| 1 −1 5 | 1.8836 | 48.28 | 2 | 190.1 | 1.5 | 72.6 | 6.3 |
| 4 0 0 | 1.8564 | 49.03 | 2 | 507.3 | 10.2 | 150.5 | 26.4 |
| 4 1 −1 | 1.8111 | 50.34 | 2 | 238.8 | 2.1 | 50.5 | 2.8 |
| 0 4 −4 | 1.8095 | 50.39 | 2 | 577.9 | 12.5 | 173.4 | 33.5 |
| 2 3 −4 | 1.8085 | 50.42 | 2 | 202.4 | 1.5 | 59.6 | 4.0 |
| 4 −1 1 | 1.7856 | 51.11 | 2 | 242.3 | 2.1 | 52.6 | 3.0 |
| 3 4 −1 | 1.7770 | 51.38 | 2 | 153.5 | 0.8 | 59.0 | 3.8 |
| 2 −4 3 | 1.7746 | 51.45 | 2 | 199.1 | 1.4 | 60.6 | 3.9 |
| 2 5 1 | 1.7560 | 52.04 | 2 | 404.1 | 5.7 | 52.9 | 3.0 |
| −2 4 3 | 1.7376 | 52.63 | 2 | 237.6 | 1.9 | 64.4 | 4.3 |
| 0 4 4 | 1.7369 | 52.65 | 2 | 347.3 | 4.1 | 99.3 | 10.2 |
| −2 3 4 | 1.7341 | 52.74 | 2 | 235.4 | 1.9 | 64.1 | 4.2 |
| −2 5 1 | 1.7293 | 52.90 | 2 | 318.3 | 3.4 | 29.1 | 0.9 |
| −2 1 5 | 1.7209 | 53.18 | 2 | 309.1 | 3.2 | 26.1 | 0.7 |
| 3 −1 4 | 1.7135 | 53.43 | 2 | 153.2 | 0.8 | 63.7 | 4.1 |
| 2 1 5 | 1.7024 | 53.81 | 2 | 398.7 | 5.1 | 51.2 | 2.6 |
| 0 6 −1 | 1.6794 | 54.60 | 2 | 341.4 | 3.6 | 92.2 | 8.3 |
| 4 2 −2 | 1.6718 | 54.87 | 2 | 396.7 | 4.8 | 52.0 | 2.6 |
| 3 4 2 | 1.6632 | 55.18 | 2 | 213.1 | 1.4 | 80.7 | 6.3 |
| 1 5 3 | 1.6594 | 55.32 | 2 | 219.7 | 1.5 | 62.5 | 3.7 |
| −3 2 4 | 1.6451 | 55.84 | 2 | 195.7 | 1.1 | 63.3 | 3.8 |
| −3 4 2 | 1.6439 | 55.88 | 2 | 195.8 | 1.1 | 63.5 | 3.8 |
| 0 1 −6 | 1.6394 | 56.05 | 2 | 334.5 | 3.3 | 86.4 | 7.0 |
| 4 2 2 | 1.6392 | 56.06 | 2 | 468.3 | 6.4 | 124.6 | 14.5 |
| −4 2 2 | 1.6353 | 56.20 | 2 | 395.5 | 4.6 | 105.1 | 10.3 |
| 3 2 4 | 1.6351 | 56.21 | 2 | 204.8 | 1.2 | 72.7 | 4.9 |
| 4 −2 2 | 1.6324 | 56.31 | 2 | 397.9 | 4.6 | 53.3 | 2.6 |
| 0 6 −2 | 1.6217 | 56.72 | 2 | 406.8 | 4.7 | 64.1 | 3.8 |
| 4 3 1 | 1.6119 | 57.09 | 2 | 170.7 | 0.8 | 60.2 | 3.3 |
| 2 5 −3 | 1.6102 | 57.16 | 2 | 430.4 | 5.2 | 72.4 | 4.8 |
| −4 1 3 | 1.6000 | 57.56 | 2 | 261.9 | 1.9 | 68.7 | 4.2 |
| 2 3 −5 | 1.5928 | 57.84 | 2 | 425.3 | 4.9 | 82.1 | 6.0 |
| −4 3 1 | 1.5903 | 57.94 | 2 | 267.6 | 1.9 | 73.6 | 4.8 |
| 0 2 −6 | 1.5885 | 58.01 | 2 | 387.8 | 4.1 | 53.8 | 2.6 |
| 4 1 3 | 1.5859 | 58.12 | 2 | 169.1 | 0.8 | 58.5 | 3.0 |
| 2 4 4 | 1.5750 | 58.56 | 2 | 309.1 | 2.5 | 62.1 | 3.4 |
| 2 −5 3 | 1.5740 | 58.60 | 2 | 431.2 | 4.9 | 81.1 | 5.7 |
| 2 −3 5 | 1.5595 | 59.20 | 2 | 426.8 | 4.7 | 74.7 | 4.8 |
| −1 6 2 | 1.5420 | 59.94 | 2 | 96.8 | 0.2 | 58.7 | 2.9 |
| −2 5 3 | 1.5390 | 60.07 | 2 | 253.7 | 1.6 | 73.2 | 4.5 |
| −2 3 5 | 1.5325 | 60.35 | 2 | 250.2 | 1.6 | 66.0 | 3.6 |
| 4 4 0 | 1.5149 | 61.13 | 2 | 391.1 | 3.7 | 56.4 | 2.6 |
| 4 0 4 | 1.4724 | 63.09 | 2 | 391.2 | 3.4 | 56.9 | 2.5 |
| 2 2 6 | 1.4259 | 65.40 | 2 | 289.2 | 1.7 | 63.3 | 3.0 |
| 0 6 −4 | 1.4244 | 65.48 | 2 | 34.4 | 0.0 | 62.3 | 2.9 |
| −3 4 4 | 1.4199 | 65.71 | 2 | 124.0 | 0.3 | 90.2 | 6.0 |
| 3 6 0 | 1.4119 | 66.13 | 2 | 188.1 | 0.7 | 83.1 | 5.1 |
| 3 5 3 | 1.4070 | 66.39 | 2 | 213.5 | 0.9 | 117.6 | 10.1 |
| 1 7 1 | 1.4063 | 66.43 | 2 | 203.1 | 0.8 | 75.0 | 4.1 |
| 4 4 −3 | 1.3977 | 66.89 | 2 | 251.8 | 1.3 | 86.5 | 5.4 |
| −3 5 3 | 1.3943 | 67.07 | 2 | 139.9 | 0.4 | 70.9 | 3.6 |
| 4 3 −4 | 1.3923 | 67.18 | 2 | 273.4 | 1.5 | 89.4 | 5.7 |
| −3 3 5 | 1.3923 | 67.18 | 2 | 136.1 | 0.4 | 66.1 | 3.1 |
| 3 3 5 | 1.3871 | 67.47 | 2 | 209.7 | 0.9 | 114.4 | 9.3 |
| 1 1 7 | 1.3656 | 68.68 | 2 | 197.2 | 0.7 | 83.9 | 4.9 |
| 3 0 6 | 1.3617 | 68.90 | 2 | 184.4 | 0.6 | 87.8 | 5.3 |
| 2 7 0 | 1.3615 | 68.91 | 2 | 313.4 | 1.8 | 90.3 | 5.6 |
| 4 −4 3 | 1.3571 | 69.16 | 2 | 252.5 | 1.2 | 83.8 | 4.8 |
| 2 7 −1 | 1.3571 | 69.17 | 2 | 347.9 | 2.2 | 94.2 | 6.1 |
| 4 −3 4 | 1.3533 | 69.39 | 2 | 241.2 | 1.1 | 89.9 | 5.5 |
| 4 5 −2 | 1.3492 | 69.63 | 2 | 202.0 | 0.7 | 65.5 | 2.9 |
| 4 −5 1 | 1.3450 | 69.88 | 2 | 228.7 | 0.9 | 65.2 | 2.9 |
| −5 1 3 | 1.3447 | 69.89 | 2 | 147.2 | 0.4 | 75.3 | 3.9 |

### Limits

As a test, six supercells were drawn from the harmonic phonons' own distribution of displacements, with zero-point motion. This is the rms force that the harmonic constants miss in them, as a share of the whole, at the first of 100, 300 and 600 K where it passes 40%. The test's supercell is smaller than the phonons', and has harmonic constants of its own. A large share need not shift an element's mean frequency much.

| T (K) | All atoms of S10 | O | Se | Ta |
| --- | --- | --- | --- | --- |
| 100 | 52% | 60% | 21% | 23% |

Texture, absorption, anomalous scattering and diffuse scattering are left out. The neutron pattern is the nuclei's alone, with no magnetic lines. With the force constants interpolated between the supercell's own wave vectors, S10 has imaginary modes down to 1.09i THz, which are left out of any sum that meets them. At q = (0, 1/2, 1/2) in the conventional cell's reciprocal axes, interpolation gives 0.83i THz, and a supercell that holds that wave vector gives 0.77i THz. So the structure may distort when cold, and values that hang on the lowest modes are unsure. In S10 52% of the rms force at 100 K isn't harmonic, so its values at that temperature and above are rough. No separate long-range electric term is added to the phonons, so the splitting of longitudinal from transverse optical modes is missing at Γ and rough near it.

The expansion behind the warm cell proved to hang on the size of the strains used to find it, so that cell and its lines' angles are rough.

## Local structure and the atoms' vibrations of polymorph S10

The phonons here are calculated in the learned interatomic potential that was used for the structure search.

Total scattering and X-ray absorption fine structure see distances between atoms, blurred by vibration. Neighbours tend to move together, so the blur is less than their separate motions would give. For two atoms joined by the unit vector d, the mean square relative displacement is σ² = d·U₁·d + d·U₂·d − 2⟨(d·u₁)(d·u₂)⟩, where U is an atom's own mean square displacement and the last term is summed over all the phonons with their phases.

### Polymorph S10

The phonons are the learned potential's, from a supercell of 3016 atoms and a mesh of 8×6×6 wave vectors. Distances are those of its static structure, with no thermal expansion.

#### Near contacts

Each row is a set of contacts that symmetry makes equal, in the first shell of its two elements. Two elements are listed if their shortest distance is within 1.25 times the larger of their nearest-neighbour distances. A shell ends at the widest gap in their distances that begins within 1.35 times the shortest. σ² is in Å². The last column is the share of the two atoms' separate motion at 300 K that their moving together removes.

| Pair | Length (Å) | In the primitive cell | σ² at 20 K | σ² at 100 K | σ² at 200 K | σ² at 300 K | σ² at 450 K | σ² at 600 K | Correlation |
| --- | --- | --- | --- | --- | --- | --- | --- | --- | --- |
| O–O | 1.203 | 1 | 0.0013 | 0.0013 | 0.0013 | 0.0013 | 0.0013 | 0.0014 | 99% |
| O–O | 1.207 | 1 | 0.0013 | 0.0013 | 0.0013 | 0.0013 | 0.0013 | 0.0014 | 100% |
| Se–O | 1.581 | 1 | 0.0012 | 0.0012 | 0.0012 | 0.0013 | 0.0014 | 0.0015 | 90% |
| Se–O | 1.615 | 1 | 0.0014 | 0.0014 | 0.0014 | 0.0014 | 0.0016 | 0.0018 | 93% |
| Se–O | 1.615 | 1 | 0.0014 | 0.0014 | 0.0014 | 0.0014 | 0.0016 | 0.0018 | 93% |
| Se–O | 1.642 | 1 | 0.0015 | 0.0015 | 0.0015 | 0.0016 | 0.0018 | 0.0020 | 90% |
| Se–O | 1.642 | 1 | 0.0015 | 0.0015 | 0.0015 | 0.0016 | 0.0018 | 0.0020 | 90% |
| Se–O | 1.645 | 1 | 0.0015 | 0.0015 | 0.0015 | 0.0016 | 0.0017 | 0.0020 | 89% |
| Se–O | 1.670 | 1 | 0.0016 | 0.0016 | 0.0016 | 0.0017 | 0.0020 | 0.0023 | 89% |
| Se–O | 1.680 | 1 | 0.0016 | 0.0016 | 0.0017 | 0.0018 | 0.0021 | 0.0025 | 91% |
| Se–O | 1.681 | 1 | 0.0016 | 0.0016 | 0.0017 | 0.0018 | 0.0021 | 0.0024 | 92% |
| Se–O | 1.681 | 1 | 0.0016 | 0.0016 | 0.0017 | 0.0018 | 0.0021 | 0.0024 | 91% |
| Se–O | 1.681 | 1 | 0.0016 | 0.0016 | 0.0017 | 0.0018 | 0.0021 | 0.0025 | 91% |
| Se–O | 1.690 | 1 | 0.0017 | 0.0017 | 0.0017 | 0.0019 | 0.0022 | 0.0025 | 88% |
| Se–O | 1.694 | 1 | 0.0017 | 0.0017 | 0.0018 | 0.0019 | 0.0022 | 0.0026 | 93% |
| Se–O | 1.694 | 1 | 0.0017 | 0.0017 | 0.0018 | 0.0019 | 0.0022 | 0.0026 | 92% |
| Se–O | 1.697 | 1 | 0.0017 | 0.0017 | 0.0018 | 0.0020 | 0.0023 | 0.0027 | 89% |
| Se–O | 1.697 | 1 | 0.0017 | 0.0017 | 0.0018 | 0.0020 | 0.0023 | 0.0027 | 89% |
| Se–O | 1.697 | 1 | 0.0017 | 0.0017 | 0.0018 | 0.0019 | 0.0022 | 0.0026 | 90% |
| Se–O | 1.697 | 1 | 0.0017 | 0.0017 | 0.0018 | 0.0019 | 0.0022 | 0.0026 | 90% |
| Se–O | 1.698 | 1 | 0.0017 | 0.0017 | 0.0018 | 0.0020 | 0.0023 | 0.0027 | 89% |
| Se–O | 1.698 | 1 | 0.0017 | 0.0017 | 0.0018 | 0.0020 | 0.0023 | 0.0027 | 89% |
| Ta–O | 1.794 | 1 | 0.0014 | 0.0014 | 0.0015 | 0.0015 | 0.0018 | 0.0021 | 87% |
| Ta–O | 1.816 | 1 | 0.0015 | 0.0015 | 0.0016 | 0.0018 | 0.0021 | 0.0025 | 85% |
| Ta–O | 1.821 | 1 | 0.0015 | 0.0015 | 0.0016 | 0.0017 | 0.0020 | 0.0023 | 87% |
| Ta–O | 1.826 | 1 | 0.0015 | 0.0016 | 0.0017 | 0.0019 | 0.0023 | 0.0028 | 83% |
| Ta–O | 1.827 | 1 | 0.0015 | 0.0016 | 0.0017 | 0.0019 | 0.0023 | 0.0028 | 83% |
| Ta–O | 1.836 | 1 | 0.0016 | 0.0016 | 0.0018 | 0.0019 | 0.0023 | 0.0028 | 81% |
| Ta–O | 1.838 | 1 | 0.0016 | 0.0017 | 0.0018 | 0.0020 | 0.0025 | 0.0030 | 84% |
| Ta–O | 1.838 | 1 | 0.0016 | 0.0017 | 0.0018 | 0.0021 | 0.0025 | 0.0030 | 85% |
| Ta–O | 1.843 | 1 | 0.0016 | 0.0017 | 0.0018 | 0.0020 | 0.0024 | 0.0029 | 81% |
| Ta–O | 1.854 | 1 | 0.0016 | 0.0017 | 0.0018 | 0.0020 | 0.0024 | 0.0029 | 82% |
| Ta–O | 1.895 | 1 | 0.0020 | 0.0024 | 0.0030 | 0.0037 | 0.0049 | 0.0062 | 75% |
| Ta–O | 1.895 | 1 | 0.0020 | 0.0024 | 0.0030 | 0.0037 | 0.0050 | 0.0063 | 74% |
| Ta–O | 1.905 | 1 | 0.0021 | 0.0024 | 0.0030 | 0.0038 | 0.0050 | 0.0064 | 72% |
| Ta–O | 1.905 | 1 | 0.0021 | 0.0024 | 0.0030 | 0.0038 | 0.0050 | 0.0064 | 73% |
| Ta–O | 1.948 | 1 | 0.0020 | 0.0021 | 0.0024 | 0.0029 | 0.0037 | 0.0046 | 80% |
| Ta–O | 1.971 | 1 | 0.0023 | 0.0028 | 0.0037 | 0.0047 | 0.0064 | 0.0083 | 67% |
| Ta–O | 1.971 | 1 | 0.0023 | 0.0028 | 0.0037 | 0.0047 | 0.0065 | 0.0083 | 65% |
| Ta–O | 1.974 | 1 | 0.0020 | 0.0021 | 0.0024 | 0.0029 | 0.0038 | 0.0047 | 90% |
| Ta–O | 1.974 | 1 | 0.0020 | 0.0021 | 0.0024 | 0.0029 | 0.0038 | 0.0047 | 90% |
| Ta–O | 1.976 | 1 | 0.0020 | 0.0022 | 0.0028 | 0.0035 | 0.0046 | 0.0059 | 72% |
| Ta–O | 1.977 | 1 | 0.0020 | 0.0022 | 0.0028 | 0.0035 | 0.0047 | 0.0059 | 72% |
| Ta–O | 1.980 | 1 | 0.0020 | 0.0022 | 0.0026 | 0.0031 | 0.0040 | 0.0051 | 77% |
| Ta–O | 1.985 | 1 | 0.0021 | 0.0023 | 0.0029 | 0.0036 | 0.0049 | 0.0062 | 75% |
| Ta–O | 1.985 | 1 | 0.0021 | 0.0023 | 0.0029 | 0.0037 | 0.0049 | 0.0062 | 75% |
| Ta–O | 1.990 | 1 | 0.0024 | 0.0030 | 0.0040 | 0.0051 | 0.0071 | 0.0091 | 63% |
| Ta–O | 1.991 | 1 | 0.0024 | 0.0029 | 0.0039 | 0.0051 | 0.0070 | 0.0091 | 63% |
| Ta–O | 1.993 | 1 | 0.0021 | 0.0022 | 0.0027 | 0.0033 | 0.0043 | 0.0054 | 90% |
| Ta–O | 1.994 | 1 | 0.0021 | 0.0022 | 0.0027 | 0.0033 | 0.0043 | 0.0054 | 90% |
| Ta–O | 1.996 | 1 | 0.0020 | 0.0021 | 0.0023 | 0.0028 | 0.0035 | 0.0044 | 76% |
| Ta–O | 2.004 | 1 | 0.0020 | 0.0022 | 0.0026 | 0.0031 | 0.0041 | 0.0052 | 69% |
| Ta–O | 2.005 | 1 | 0.0020 | 0.0022 | 0.0026 | 0.0032 | 0.0042 | 0.0052 | 69% |
| Ta–O | 2.012 | 1 | 0.0023 | 0.0024 | 0.0029 | 0.0035 | 0.0046 | 0.0058 | 77% |
| Ta–O | 2.025 | 1 | 0.0022 | 0.0023 | 0.0027 | 0.0033 | 0.0043 | 0.0054 | 83% |
| Ta–O | 2.025 | 1 | 0.0022 | 0.0023 | 0.0027 | 0.0033 | 0.0043 | 0.0054 | 82% |
| Ta–O | 2.030 | 1 | 0.0023 | 0.0024 | 0.0028 | 0.0034 | 0.0045 | 0.0057 | 81% |
| Ta–O | 2.030 | 1 | 0.0023 | 0.0024 | 0.0028 | 0.0034 | 0.0045 | 0.0057 | 82% |
| Ta–O | 2.034 | 1 | 0.0023 | 0.0024 | 0.0029 | 0.0035 | 0.0046 | 0.0058 | 83% |
| Ta–O | 2.034 | 1 | 0.0023 | 0.0024 | 0.0029 | 0.0035 | 0.0046 | 0.0058 | 83% |
| Ta–O | 2.036 | 1 | 0.0023 | 0.0024 | 0.0028 | 0.0034 | 0.0045 | 0.0056 | 83% |
| Ta–O | 2.036 | 1 | 0.0023 | 0.0024 | 0.0028 | 0.0034 | 0.0045 | 0.0056 | 83% |
| Ta–O | 2.055 | 1 | 0.0024 | 0.0026 | 0.0031 | 0.0039 | 0.0052 | 0.0066 | 74% |
| Ta–O | 2.159 | 1 | 0.0025 | 0.0030 | 0.0042 | 0.0055 | 0.0077 | 0.0100 | 58% |
| Ta–O | 2.160 | 1 | 0.0025 | 0.0030 | 0.0042 | 0.0055 | 0.0077 | 0.0100 | 57% |
| Ta–O | 2.180 | 1 | 0.0027 | 0.0029 | 0.0035 | 0.0043 | 0.0058 | 0.0073 | 65% |
| Ta–O | 2.190 | 1 | 0.0028 | 0.0032 | 0.0042 | 0.0054 | 0.0075 | 0.0097 | 63% |
| Ta–O | 2.191 | 1 | 0.0028 | 0.0032 | 0.0042 | 0.0055 | 0.0077 | 0.0099 | 64% |
| Ta–O | 2.216 | 1 | 0.0034 | 0.0038 | 0.0050 | 0.0066 | 0.0092 | 0.0119 | 53% |

Where a shell is narrow, a measurement sees its thermal σ² and the static variance of its lengths added together. By kind, and split at any gap of over 0.2 Å, these are:

| Pair | Contacts in the primitive cell | Mean length (Å) | Static variance (Å²) | Thermal σ² at 20 K (Å²) | At 300 K | Range of lengths (Å) | Range of σ² at 300 K |
| --- | --- | --- | --- | --- | --- | --- | --- |
| O–O | 2 | 1.205 | 0.0000 | 0.0013 | 0.0013 | 1.203 to 1.207 | 0.0013 to 0.0013 |
| Se–O | 20 | 1.670 | 0.0011 | 0.0016 | 0.0018 | 1.581 to 1.698 | 0.0013 to 0.0020 |
| Ta–O | 47 | 1.979 | 0.0114 | 0.0021 | 0.0035 | 1.794 to 2.216 | 0.0015 to 0.0066 |

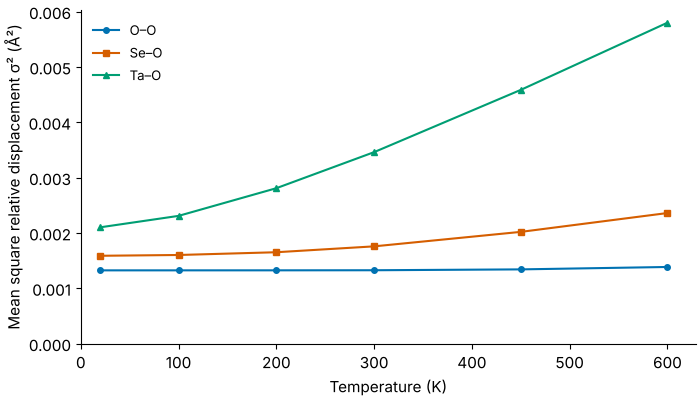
The mean σ² of each kind of near contact in S10. A stiff bond has a small value that rises slowly.

#### Pair distribution

Every pair within 13.5 Å adds a Gaussian of variance σ² at its distance. With ρᵢⱼ(r) the pairs of two elements per Å and per atom, each counted from both of its atoms, ρ the atoms per Å³ and w an element's weight, G(r) = Σ wᵢ·wⱼ·ρᵢⱼ(r)/(⟨w⟩²·r) − 4πr·ρ. Here ρ = 1/14.213. For X-rays w is taken as the atomic number, and for neutrons it is the natural element's scattering length in pymatgen's table. At 300 K, in 1/Å²:

| r (Å) | X-rays | neutrons |
| --- | --- | --- |
| 1.20 | −0.96 | −0.46 |
| 1.30 | −1.15 | −1.13 |
| 1.40 | −1.24 | −1.24 |
| 1.50 | −1.31 | −1.29 |
| 1.60 | −0.49 | 0.37 |
| 1.70 | 0.43 | 2.18 |
| 1.80 | 0.73 | 0.32 |
| 1.90 | 1.06 | 0.47 |
| 2.00 | 2.67 | 1.71 |
| 2.10 | −0.16 | −0.53 |
| 2.20 | −1.20 | −1.35 |
| 2.30 | −1.82 | −1.83 |
| 2.40 | −2.06 | −1.86 |
| 2.50 | −2.04 | −1.23 |
| 2.60 | −1.87 | 0.17 |
| 2.70 | −1.69 | 1.66 |
| 2.80 | −1.73 | 1.72 |
| 2.90 | −1.69 | 0.47 |
| 3.00 | −1.83 | −0.68 |
| 3.10 | −2.31 | −1.21 |
| 3.20 | −2.34 | −1.26 |
| 3.30 | −2.22 | −1.15 |
| 3.40 | −0.51 | −0.64 |
| 3.50 | 3.43 | 0.16 |
| 3.60 | 4.08 | −0.04 |
| 3.70 | 5.78 | 0.16 |
| 3.80 | 5.37 | 0.69 |
| 3.90 | −0.07 | 0.77 |
| 4.00 | −0.27 | 1.13 |
| 4.10 | −0.04 | 1.01 |
| 4.20 | 0.18 | 0.83 |
| 4.30 | 0.41 | 0.88 |
| 4.40 | 0.40 | 0.83 |
| 4.50 | 0.06 | 0.56 |
| 4.60 | −0.61 | 0.10 |
| 4.70 | −1.23 | −0.33 |
| 4.80 | −1.64 | −0.69 |
| 4.90 | −1.41 | −0.77 |
| 5.00 | −0.10 | −0.51 |
| 5.10 | 0.85 | −0.25 |
| 5.20 | 0.76 | −0.07 |
| 5.30 | 0.97 | 0.18 |
| 5.40 | 1.50 | 0.39 |
| 5.50 | 1.75 | 0.34 |
| 5.60 | 1.21 | 0.02 |
| 5.70 | −0.36 | −0.17 |
| 5.80 | −1.68 | −0.29 |
| 5.90 | −2.29 | −0.40 |
| 6.00 | −2.61 | −0.50 |
| 6.10 | −2.70 | −0.65 |
| 6.20 | −2.09 | −0.73 |
| 6.30 | −1.39 | −0.78 |
| 6.40 | −1.33 | −0.71 |
| 6.50 | −1.38 | −0.36 |
| 6.60 | −1.25 | 0.04 |
| 6.70 | −0.54 | 0.27 |
| 6.80 | 0.65 | 0.44 |
| 6.90 | 0.76 | 0.39 |
| 7.00 | 0.03 | 0.20 |
| 7.10 | −0.55 | −0.05 |
| 7.20 | −0.01 | −0.05 |
| 7.30 | 0.26 | 0.20 |
| 7.40 | 1.78 | 0.73 |
| 7.50 | 2.92 | 0.97 |
| 7.60 | 2.38 | 0.66 |
| 7.70 | 2.29 | 0.26 |
| 7.80 | 2.02 | −0.12 |
| 7.90 | 0.89 | −0.42 |
| 8.00 | 0.10 | −0.48 |

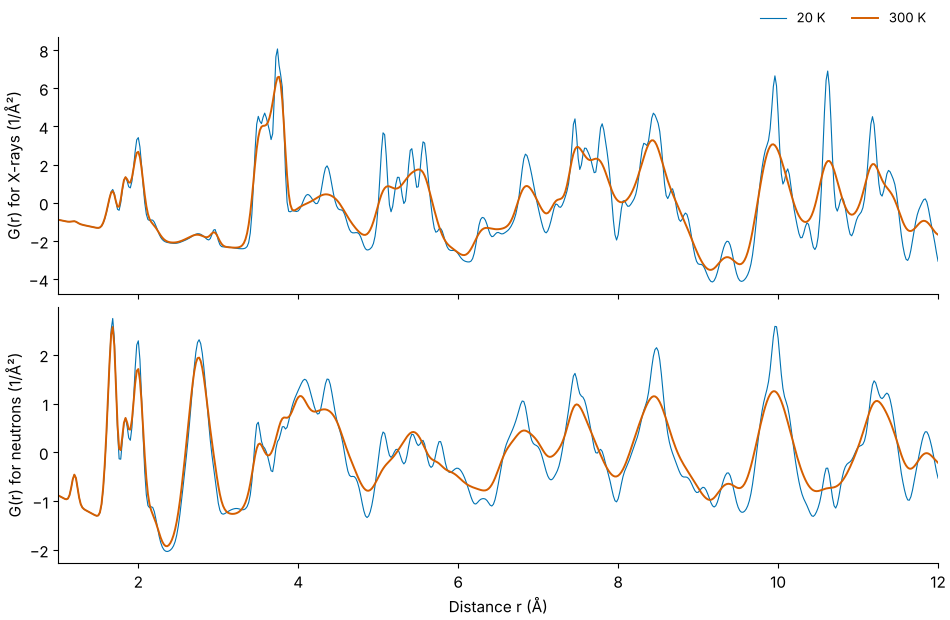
The reduced pair distribution function of S10 at 20 and 300 K, weighted for X-rays and for neutrons. The peaks' widths come from harmonic vibration alone, with no instrument's blur.

#### Kinetic energies and isotopes

An atom's kinetic energy K is half of its share of every mode's energy, and its mean force constant is its mass times its mean square angular frequency. K exceeds the classical 3kT/2 by an amount that, when hot, goes as the force constant over the mass, so among one element's sites the stiffest draws the heavy isotopes most. Modes too soft to count elsewhere are given their classical energy here. For a nominal isotope one unit heavier than the element's mean mass m, whether or not it has one, ln β = (K/kT − 3/2)/(m + 1), to first order in the mass. For the first site below at 300 K that is (58.468/25.852 − 1.5)/(16.00 + 1) = 44.81×10⁻³. Between two phases at equilibrium the difference of their 1000 ln β is the vibrational part of the fractionation, per thousand. In the heaviest elements the nucleus's size matters more.

| Element | Atoms | Nearest neighbour (Å) | K at 20 K (meV) | K at 300 K | K at 600 K | Force constant (N/m) | 1000 ln β at 300 K | At 600 K |
| --- | --- | --- | --- | --- | --- | --- | --- | --- |
| O | 1 | 1.203 | 35.103 | 58.468 | 91.200 | 420 | 44.81 | 15.52 |
| O | 1 | 1.207 | 30.007 | 57.239 | 90.484 | 399 | 42.01 | 14.71 |
| O | 1 | 1.207 | 30.020 | 57.241 | 90.486 | 399 | 42.01 | 14.71 |
| O | 1 | 1.203 | 35.108 | 58.470 | 91.200 | 420 | 44.81 | 15.52 |
| O | 1 | 1.821 | 43.938 | 57.110 | 87.974 | 279 | 41.72 | 11.85 |
| O | 1 | 1.854 | 44.152 | 56.949 | 87.829 | 275 | 41.35 | 11.69 |
| O | 1 | 1.681 | 39.995 | 55.908 | 87.447 | 267 | 38.98 | 11.25 |
| O | 1 | 1.680 | 41.559 | 56.415 | 87.719 | 274 | 40.13 | 11.56 |
| O | 1 | 1.681 | 40.025 | 55.914 | 87.449 | 267 | 38.99 | 11.26 |
| O | 1 | 1.681 | 41.529 | 56.405 | 87.714 | 274 | 40.11 | 11.56 |
| O | 1 | 1.697 | 41.225 | 55.374 | 86.896 | 249 | 37.77 | 10.63 |
| O | 1 | 1.698 | 41.331 | 55.599 | 87.030 | 253 | 38.28 | 10.78 |
| O | 1 | 1.697 | 41.240 | 55.381 | 86.900 | 249 | 37.78 | 10.63 |
| O | 1 | 1.905 | 40.757 | 54.360 | 86.231 | 230 | 35.46 | 9.87 |
| O | 1 | 1.895 | 41.852 | 55.109 | 86.697 | 243 | 37.16 | 10.40 |
| O | 1 | 1.905 | 40.760 | 54.360 | 86.230 | 230 | 35.46 | 9.87 |
| O | 1 | 1.698 | 41.336 | 55.600 | 87.030 | 253 | 38.28 | 10.78 |
| O | 1 | 1.697 | 41.414 | 55.695 | 87.095 | 254 | 38.50 | 10.85 |
| O | 1 | 1.694 | 41.876 | 55.817 | 87.143 | 255 | 38.77 | 10.91 |
| O | 1 | 1.895 | 41.856 | 55.110 | 86.697 | 243 | 37.16 | 10.40 |
| O | 1 | 1.697 | 41.422 | 55.699 | 87.096 | 254 | 38.50 | 10.85 |
| O | 1 | 1.694 | 41.861 | 55.811 | 87.140 | 255 | 38.76 | 10.90 |
| O | 1 | 1.581 | 42.940 | 58.554 | 89.325 | 323 | 45.00 | 13.39 |
| O | 1 | 1.615 | 43.692 | 58.406 | 89.057 | 313 | 44.66 | 13.09 |
| O | 1 | 1.615 | 43.719 | 58.411 | 89.058 | 313 | 44.68 | 13.09 |
| O | 1 | 1.642 | 43.390 | 57.237 | 88.091 | 283 | 42.00 | 11.99 |
| O | 1 | 1.816 | 44.474 | 57.554 | 88.291 | 289 | 42.73 | 12.21 |
| O | 1 | 1.794 | 44.953 | 57.859 | 88.491 | 294 | 43.42 | 12.44 |
| O | 1 | 1.838 | 41.572 | 55.943 | 87.362 | 263 | 39.06 | 11.16 |
| O | 1 | 1.827 | 41.505 | 56.345 | 87.685 | 273 | 39.98 | 11.52 |
| O | 1 | 1.838 | 41.582 | 55.949 | 87.365 | 264 | 39.07 | 11.16 |
| O | 1 | 1.826 | 41.498 | 56.344 | 87.684 | 273 | 39.97 | 11.52 |
| O | 1 | 1.645 | 46.078 | 59.125 | 89.161 | 311 | 46.30 | 13.20 |
| O | 1 | 1.642 | 43.406 | 57.245 | 88.095 | 283 | 42.02 | 11.99 |
| O | 1 | 1.843 | 41.565 | 55.994 | 87.389 | 264 | 39.18 | 11.19 |
| O | 1 | 1.836 | 41.873 | 56.236 | 87.564 | 270 | 39.73 | 11.39 |
| O | 1 | 1.670 | 43.608 | 56.839 | 87.705 | 270 | 41.10 | 11.55 |
| O | 1 | 1.690 | 43.099 | 56.912 | 87.807 | 274 | 41.26 | 11.66 |
| Se | 1 | 1.581 | 32.581 | 51.672 | 84.959 | 985 | 6.24 | 1.79 |
| Se | 1 | 1.615 | 32.707 | 51.797 | 85.028 | 993 | 6.30 | 1.81 |
| Se | 1 | 1.681 | 26.165 | 46.904 | 82.019 | 581 | 3.93 | 1.08 |
| Se | 1 | 1.681 | 25.876 | 46.864 | 82.000 | 579 | 3.91 | 1.07 |
| Se | 1 | 1.681 | 26.172 | 46.905 | 82.019 | 581 | 3.93 | 1.08 |
| Se | 1 | 1.680 | 25.869 | 46.864 | 82.000 | 579 | 3.91 | 1.07 |
| Ta | 1 | 1.794 | 17.741 | 43.204 | 79.958 | 713 | 0.94 | 0.26 |
| Ta | 1 | 1.816 | 17.611 | 42.760 | 79.675 | 624 | 0.85 | 0.23 |
| Ta | 1 | 1.838 | 16.695 | 42.268 | 79.395 | 539 | 0.74 | 0.20 |
| Ta | 1 | 1.826 | 16.976 | 42.345 | 79.437 | 552 | 0.76 | 0.20 |
| Ta | 1 | 1.838 | 16.695 | 42.268 | 79.395 | 539 | 0.74 | 0.20 |
| Ta | 1 | 1.827 | 16.974 | 42.344 | 79.436 | 551 | 0.76 | 0.20 |
| Ta | 1 | 1.836 | 16.590 | 42.187 | 79.351 | 526 | 0.72 | 0.19 |
| Ta | 1 | 1.843 | 16.511 | 42.152 | 79.332 | 520 | 0.72 | 0.19 |

### Limits

As a test, six supercells were drawn from the harmonic phonons' own distribution of displacements, with zero-point motion. This is the rms force that the harmonic constants miss in them, as a share of the whole, at the first of 100, 300 and 600 K where it passes 40%. The test's supercell is smaller than the phonons', and has harmonic constants of its own. A large share need not shift an element's mean frequency much.

| T (K) | All atoms of S10 | O | Se | Ta |
| --- | --- | --- | --- | --- |
| 100 | 52% | 60% | 21% | 23% |

The motion is harmonic, so the peaks are symmetric. These values have no error bar of their own. With the force constants interpolated between the supercell's own wave vectors, S10 has imaginary modes down to 1.09i THz, which are left out of any sum that meets them. At q = (0, 1/2, 1/2) in the conventional cell's reciprocal axes, interpolation gives 0.83i THz, and a supercell that holds that wave vector gives 0.77i THz. So the structure may distort when cold, and values that hang on the lowest modes are unsure. The potential has no spins, so magnetic order, its heat capacity and its coupling to the lattice are left out. In S10 52% of the rms force at 100 K isn't harmonic, so its values at that temperature and above are rough. No separate long-range electric term is added to the phonons, so the splitting of longitudinal from transverse optical modes is missing at Γ and rough near it.

## Optical properties of Ta4Se3O19 in polymorph S10

It is one ordered structure, in space group P1.

#### Set-up

The cell has 52 atoms, and these vectors in Å, which fix the axes x, y and z and all fractional coordinates: a₁ = (7.4511, 0.0038, 0.0047); a₂ = (-0.0814, 9.9470, -0.0291); a₃ = (-0.0240, -0.4611, 9.9618). The ground state is that of r²SCAN+rVV10 in VASP, at 600 eV on a 3×2×2 mesh, with 368 valence electrons. No Hubbard U is added. The spins are in the lowest collinear order that was found for a cell of 52 atoms, with opposed sublattices.

```
       N       E                     dE             d eps       ncg     rms          rms(c)
DAV:   1     0.489328806337E+04    0.48933E+04   -0.21305E+05  7424   0.181E+03
DAV:   2    -0.317416859724E+03   -0.52107E+04   -0.48776E+04 12032   0.923E+02
DAV:   3    -0.985279636462E+03   -0.66786E+03   -0.65889E+03 10904   0.301E+02
DAV:   4    -0.101913920297E+04   -0.33860E+02   -0.33615E+02 11096   0.721E+01
DAV:   5    -0.102040779495E+04   -0.12686E+01   -0.12620E+01 11840   0.139E+01
DAV:   6    -0.102046856919E+04   -0.60774E-01   -0.60479E-01 10960   0.296E+00    0.877E+01
DAV:   7    -0.829607933187E+03    0.19086E+03   -0.48433E+01 10528   0.227E+01    0.731E+01
DAV:   8    -0.811171420520E+03    0.18437E+02   -0.18907E+02 10888   0.476E+01    0.589E+01
DAV:   9    -0.829948874802E+03   -0.18777E+02   -0.14891E+02 11192   0.500E+01    0.295E+01
DAV:  10    -0.809187792850E+03    0.20761E+02   -0.60857E+01 10992   0.320E+01    0.135E+01
DAV:  11    -0.810145434634E+03   -0.95764E+00   -0.65543E+00 10728   0.884E+00    0.799E+00
DAV:  12    -0.810186937563E+03   -0.41503E-01   -0.65662E-01 12744   0.321E+00    0.731E+00
DAV:  13    -0.810252428310E+03   -0.65491E-01   -0.13025E-01 11224   0.139E+00    0.651E+00
DAV:  14    -0.810209494434E+03    0.42934E-01   -0.58311E-02 10952   0.120E+00    0.453E+00
DAV:  15    -0.810189249744E+03    0.20245E-01   -0.44783E-02 11152   0.798E-01    0.163E+00
DAV:  16    -0.810189059730E+03    0.19001E-03   -0.36731E-03 11328   0.262E-01    0.117E+00
DAV:  17    -0.810185100294E+03    0.39594E-02   -0.70977E-03 11304   0.371E-01    0.943E-01
DAV:  18    -0.810184221009E+03    0.87929E-03   -0.27920E-03 10992   0.216E-01    0.292E-01
DAV:  19    -0.810184127455E+03    0.93554E-04   -0.58145E-04 11112   0.101E-01    0.725E-02
DAV:  20    -0.810184130695E+03   -0.32404E-05   -0.25792E-05  5304   0.351E-02
   1 F= -.81018413E+03 E0= -.81018413E+03  d E =-.271217E-29  mag=    -0.0000
```

Its density was then held while many empty bands were found on other meshes. ε₂ is the sum of the squared dipoles of all the vertical transitions at each energy, broadened by Gaussians of 0.1 eV, since tetrahedra need too much memory in so large a cell. This treats electrons and holes as independent, so it has no excitons, no local fields and no transitions that need a phonon. These are the optical run's main settings.

```
ENCUT = 600
NBANDS = 396
ISMEAR = 0
SIGMA = 0.1
ISPIN = 2
METAGGA = R2SCAN
LUSE_VDW = True
BPARAM = 11.95
CPARAM = 0.0093
ICHARG = 11
LOPTICS = True
OMEGAMAX = 120
NEDOS = 12001
CSHIFT = 1e-06
```

#### Convergence

On the 2×1×1 mesh VASP's real part begins with the static tensor:

```
  frequency dependent      REAL DIELECTRIC FUNCTION (independent particle, no local field effects) density-density
     E(ev)        X           Y           Z
    0.000000    4.357664    3.890351    3.882227
```

On the 3×2×2 mesh VASP's real part begins with the static tensor:

```
  frequency dependent      REAL DIELECTRIC FUNCTION (independent particle, no local field effects) density-density
     E(ev)        X           Y           Z
    0.000000    4.367387    3.831453    3.839983
```

| Mesh | Distinct points | Bands | Complete to (eV) | Least direct gap (eV) | ε₁(0) along x | Along y | Along z | Mean |
| --- | --- | --- | --- | --- | --- | --- | --- | --- |
| 2×1×1 | 2 | 400 | 24.41 | 2.987 | 4.357 | 3.890 | 3.882 | 4.043 |
| 3×2×2 | 8 | 400 | 24.33 | 2.990 | 4.367 | 3.831 | 3.840 | 4.013 |

A run is complete up to its top band's lowest level, measured from the valence top. VASP rounds the number of bands up to suit its processors, so two meshes can have unlike numbers. The finer mesh is the one used from here on. As a check, the static limit was also summed directly from the dipoles at the mesh's points, as ε = 1 + (8π e²/V) Σ w r²/ΔE, where r² is the squared dipole as a mean over x, y and z, with e² = 14.400 eV Å, V = 738.24 Å³ and w each point's weight with its spins. That gives 4.013, against 4.013 from VASP. Up to 22 eV, where both runs are complete, this sum is 3.896 on the coarser mesh and 3.866 on the finer. The table shows how this sum and the oscillator strengths build up with the transitions' energy.

| Up to (eV) | ε₁(0) so far | Electrons' worth of strength |
| --- | --- | --- |
| 3 | 1.000 | 0.00 |
| 4 | 1.010 | 0.07 |
| 5 | 1.335 | 3.88 |
| 6 | 1.907 | 13.06 |
| 7 | 2.347 | 22.98 |
| 8 | 2.640 | 31.74 |
| 9 | 2.806 | 38.15 |
| 10 | 2.960 | 45.56 |
| 12 | 3.281 | 66.38 |
| 14 | 3.479 | 84.12 |
| 16 | 3.616 | 100.55 |
| 18 | 3.721 | 116.80 |
| 20 | 3.805 | 132.92 |
| 22 | 3.866 | 147.22 |
| 24 | 3.916 | 161.39 |
| 26 | 3.945 | 171.09 |
| 28 | 3.958 | 175.90 |
| 30 | 3.964 | 178.75 |
| all | 4.013 | 223.62 |

A complete set of bands would give about the cell's 368 electrons, so 144 are missing, all in transitions above 24.33 eV. One electron's strength at the energy ΔE adds (4π e² ħ²/mV)/ΔE² = 1.87 eV²/ΔE² to the static permittivity. So the permittivity here is too low, by at most 144 × 1.87/24.33² = 0.46, and by less as far as those transitions lie higher.

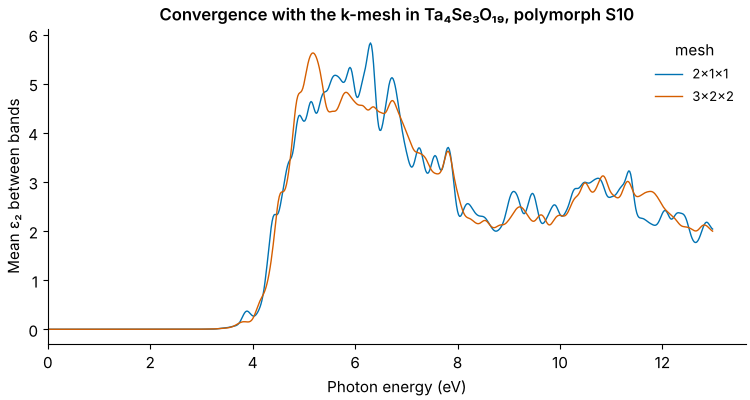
The mean ε₂ of transitions between bands on each k-mesh, as calculated, with no shift and no further smoothing.

#### The gap

The band edges were sought on the finer mesh and in a further run at the held density, at Γ and at the band edges' own points. These are VASP's levels in eV round the gap, where the edges and the least direct gap lie.

```
 spin component 1
 k-point     1 :       0.3333    0.0000    0.0000
  band No.  band energies     occupation
    183       1.8820      1.00000
    184       2.0266      1.00000
    185       5.0169      0.00000
    186       5.1054      0.00000
 spin component 1
 k-point     2 :       0.3333    0.3333    0.0000
  band No.  band energies     occupation
    183       1.8763      1.00000
    184       2.0230      1.00000
    185       5.0153      0.00000
    186       5.1032      0.00000
```

So r²SCAN+rVV10 has the valence top at (0.333, 0, 0), spin 1 and the conduction bottom at (0.333, 0.333, 0), spin 1, and its gap is 5.0153 − 2.0266 = 2.989 eV. The least direct gap is 2.990 eV, at (0.333, 0, 0), spin 1.

A semilocal functional tends to make gaps too narrow, so the levels were calculated again in the hybrid HSE06. A gap needs fewer k-points than a spectrum does. It was run at 500 eV on a 2×2×2 mesh, with the band edges' own points added at no weight where the mesh lacks them. r²SCAN was run first with the same settings and no rVV10, to give the starting orbitals and a gap to compare with.

```
 spin component 1
 k-point     1 :       0.0000    0.0000    0.0000
  band No.  band energies     occupation
    183       1.9015      1.00000
    184       2.0237      1.00000
    185       5.0317      0.00000
    186       5.1078      0.00000
 k-point     2 :       0.5000    0.0000    0.0000
  band No.  band energies     occupation
    183       1.8837      1.00000
    184       2.0326      1.00000
    185       5.0253      0.00000
    186       5.1150      0.00000
 k-point     3 :       0.0000    0.5000    0.0000
  band No.  band energies     occupation
    183       1.8854      1.00000
    184       2.0210      1.00000
    185       5.0338      0.00000
    186       5.1040      0.00000
 k-point     4 :       0.5000    0.5000    0.0000
  band No.  band energies     occupation
    183       1.8767      1.00000
    184       2.0255      1.00000
    185       5.0213      0.00000
    186       5.1117      0.00000
 k-point     5 :       0.0000    0.0000    0.5000
  band No.  band energies     occupation
    183       1.8834      1.00000
    184       2.0202      1.00000
    185       5.0326      0.00000
    186       5.1000      0.00000
 k-point     6 :       0.5000    0.0000    0.5000
  band No.  band energies     occupation
    183       1.8766      1.00000
    184       2.0254      1.00000
    185       5.0218      0.00000
    186       5.1103      0.00000
 k-point     7 :       0.0000    0.5000    0.5000
  band No.  band energies     occupation
    183       1.8811      1.00000
    184       2.0252      1.00000
    185       5.0370      0.00000
    186       5.1154      0.00000
 k-point     8 :       0.5000    0.5000    0.5000
  band No.  band energies     occupation
    183       1.8760      1.00000
    184       2.0239      1.00000
    185       5.0239      0.00000
    186       5.1209      0.00000
 k-point     9 :       0.3333    0.0000    0.0000
  band No.  band energies     occupation
    183       1.8872      1.00000
    184       2.0303      1.00000
    185       5.0261      0.00000
    186       5.1139      0.00000
 k-point    10 :       0.3333    0.3333    0.0000
  band No.  band energies     occupation
    183       1.8813      1.00000
    184       2.0266      1.00000
    185       5.0248      0.00000
    186       5.1118      0.00000
 spin component 2
 k-point     1 :       0.0000    0.0000    0.0000
  band No.  band energies     occupation
    183       1.8059      1.00000
    184       1.8529      1.00000
    185       5.1255      0.00000
    186       5.2392      0.00000
 k-point     2 :       0.5000    0.0000    0.0000
  band No.  band energies     occupation
    183       1.7172      1.00000
    184       1.7998      1.00000
    185       5.0826      0.00000
    186       5.2765      0.00000
 k-point     3 :       0.0000    0.5000    0.0000
  band No.  band energies     occupation
    183       1.8021      1.00000
    184       1.8265      1.00000
    185       5.1099      0.00000
    186       5.2405      0.00000
 k-point     4 :       0.5000    0.5000    0.0000
  band No.  band energies     occupation
    183       1.7147      1.00000
    184       1.7981      1.00000
    185       5.0719      0.00000
    186       5.2695      0.00000
 k-point     5 :       0.0000    0.0000    0.5000
  band No.  band energies     occupation
    183       1.8004      1.00000
    184       1.8211      1.00000
    185       5.1081      0.00000
    186       5.2400      0.00000
 k-point     6 :       0.5000    0.0000    0.5000
  band No.  band energies     occupation
    183       1.7151      1.00000
    184       1.7973      1.00000
    185       5.0683      0.00000
    186       5.2689      0.00000
 k-point     7 :       0.0000    0.5000    0.5000
  band No.  band energies     occupation
    183       1.8008      1.00000
    184       1.8516      1.00000
    185       5.1249      0.00000
    186       5.2432      0.00000
 k-point     8 :       0.5000    0.5000    0.5000
  band No.  band energies     occupation
    183       1.7196      1.00000
    184       1.8009      1.00000
    185       5.0938      0.00000
    186       5.2577      0.00000
 k-point     9 :       0.3333    0.0000    0.0000
  band No.  band energies     occupation
    183       1.7544      1.00000
    184       1.8028      1.00000
    185       5.0927      0.00000
    186       5.2667      0.00000
 k-point    10 :       0.3333    0.3333    0.0000
  band No.  band energies     occupation
    183       1.7371      1.00000
    184       1.8007      1.00000
    185       5.0823      0.00000
    186       5.2635      0.00000
```

Its gap is 5.0213 − 2.0326 = 2.989 eV, and its least direct gap among these few points 2.993 eV. The hybrid then took these settings and cycles.

```
ENCUT = 500
NBANDS = 224
ISPIN = 2
GGA = PE
LHFCALC = True
HFSCREEN = 0.20787
PRECFOCK = Fast
```

```
       N       E                     dE             d eps       ncg     rms          rms(c)
DAV:   1    -0.514510925686E+03   -0.51451E+03   -0.10061E+01  9616   0.108E+01    0.230E+02
DAV:   2    -0.514650760827E+03   -0.13984E+00   -0.13564E+00 16128   0.390E+00    0.311E+02
DAV:   3    -0.514621475921E+03    0.29285E-01   -0.71596E-02 14464   0.893E-01    0.262E+02
DAV:   4    -0.514615939238E+03    0.55367E-02   -0.23846E-02 12432   0.426E-01    0.209E+02
DAV:   5    -0.514617039496E+03   -0.11003E-02   -0.88248E-03 11968   0.311E-01    0.167E+02
DAV:   6    -0.514618998257E+03   -0.19588E-02   -0.41903E-03  9104   0.230E-01    0.132E+02
DAV:   7    -0.514620953945E+03   -0.19557E-02   -0.29832E-03  7152   0.187E-01    0.104E+02
DAV:   8    -0.514622522026E+03   -0.15681E-02   -0.19859E-03  6944   0.154E-01    0.847E+01
DAV:   9    -0.514623662100E+03   -0.11401E-02   -0.11364E-03  6480   0.127E-01    0.678E+01
DAV:  10    -0.514624423837E+03   -0.76174E-03   -0.59780E-04  5504   0.122E-01    0.528E+01
DAV:  11    -0.514624930681E+03   -0.50684E-03   -0.55743E-04  5440   0.120E-01
   1 F= -.51462493E+03 E0= -.51462493E+03  d E =-.397052E-31  mag=     0.0000
```

These are its levels at every point that was run.

```
 spin component 1
 k-point     1 :       0.0000    0.0000    0.0000
  band No.  band energies     occupation
    183       0.9925      1.00000
    184       1.1613      1.00000
    185       5.7194      0.00000
    186       5.8457      0.00000
 k-point     2 :       0.5000    0.0000    0.0000
  band No.  band energies     occupation
    183       0.9298      1.00000
    184       1.0294      1.00000
    185       5.7773      0.00000
    186       5.8644      0.00000
 k-point     3 :       0.0000    0.5000    0.0000
  band No.  band energies     occupation
    183       0.9735      1.00000
    184       1.1395      1.00000
    185       5.7172      0.00000
    186       5.8215      0.00000
 k-point     4 :       0.5000    0.5000    0.0000
  band No.  band energies     occupation
    183       0.9079      1.00000
    184       1.0055      1.00000
    185       5.7841      0.00000
    186       5.8529      0.00000
 k-point     5 :       0.0000    0.0000    0.5000
  band No.  band energies     occupation
    183       0.9777      1.00000
    184       1.1317      1.00000
    185       5.6507      0.00000
    186       5.8094      0.00000
 k-point     6 :       0.5000    0.0000    0.5000
  band No.  band energies     occupation
    183       0.9103      1.00000
    184       1.0029      1.00000
    185       5.7569      0.00000
    186       5.7964      0.00000
 k-point     7 :       0.0000    0.5000    0.5000
  band No.  band energies     occupation
    183       0.9713      1.00000
    184       1.1607      1.00000
    185       5.7672      0.00000
    186       5.8198      0.00000
 k-point     8 :       0.5000    0.5000    0.5000
  band No.  band energies     occupation
    183       0.9095      1.00000
    184       0.9962      1.00000
    185       5.7946      0.00000
    186       5.8388      0.00000
 k-point     9 :       0.3333    0.0000    0.0000
  band No.  band energies     occupation
    183       0.9869      1.00000
    184       1.0749      1.00000
    185       5.7619      0.00000
    186       5.8599      0.00000
 k-point    10 :       0.3333    0.3333    0.0000
  band No.  band energies     occupation
    183       0.9770      1.00000
    184       1.0597      1.00000
    185       5.7670      0.00000
    186       5.8376      0.00000
 spin component 2
 k-point     1 :       0.0000    0.0000    0.0000
  band No.  band energies     occupation
    183       0.7644      1.00000
    184       1.1534      1.00000
    185       5.7415      0.00000
    186       5.8830      0.00000
 k-point     2 :       0.5000    0.0000    0.0000
  band No.  band energies     occupation
    183       0.8860      1.00000
    184       0.9273      1.00000
    185       5.7625      0.00000
    186       5.8357      0.00000
 k-point     3 :       0.0000    0.5000    0.0000
  band No.  band energies     occupation
    183       0.7511      1.00000
    184       1.1288      1.00000
    185       5.7312      0.00000
    186       5.8171      0.00000
 k-point     4 :       0.5000    0.5000    0.0000
  band No.  band energies     occupation
    183       0.8381      1.00000
    184       0.8996      1.00000
    185       5.7506      0.00000
    186       5.8936      0.00000
 k-point     5 :       0.0000    0.0000    0.5000
  band No.  band energies     occupation
    183       0.7488      1.00000
    184       1.1230      1.00000
    185       5.6626      0.00000
    186       5.7934      0.00000
 k-point     6 :       0.5000    0.0000    0.5000
  band No.  band energies     occupation
    183       0.8360      1.00000
    184       0.8969      1.00000
    185       5.7022      0.00000
    186       5.8603      0.00000
 k-point     7 :       0.0000    0.5000    0.5000
  band No.  band energies     occupation
    183       0.7486      1.00000
    184       1.1507      1.00000
    185       5.7843      0.00000
    186       5.8712      0.00000
 k-point     8 :       0.5000    0.5000    0.5000
  band No.  band energies     occupation
    183       0.8659      1.00000
    184       0.9135      1.00000
    185       5.7700      0.00000
    186       5.9003      0.00000
 k-point     9 :       0.3333    0.0000    0.0000
  band No.  band energies     occupation
    183       0.7516      1.00000
    184       1.0531      1.00000
    185       5.7615      0.00000
    186       5.8497      0.00000
 k-point    10 :       0.3333    0.3333    0.0000
  band No.  band energies     occupation
    183       0.7451      1.00000
    184       1.0372      1.00000
    185       5.7458      0.00000
    186       5.8535      0.00000
```

The valence top lies at Γ in spin 1 and the conduction bottom at (0, 0, 0.5) in spin 1, so the gap is 5.6507 − 1.1613 = 4.489 eV. Among these points the least direct gap is 4.519 eV, at (0, 0, 0.5). At the same settings the hybrid thus changes the gap by +1.501 eV. Those settings, with no rVV10, a lower cutoff and fewer points, take the gap from r²SCAN+rVV10's 2.989 to 2.989 eV, which no error bar here covers. Against the gap of the spectrum's own bands, HSE06's lies 4.4894 − 2.9887 = 1.5007 eV higher. Moving all their empty levels up by that puts their least direct gap at 2.990 + 1.501 = 4.49 eV.

These are the gaps within each spin, from the levels of those two runs.

| Spin | r²SCAN (eV) | HSE06 (eV) | Change |
| --- | --- | --- | --- |
| 1 | 2.989 | 4.489 | +1.500 |
| 2 | 3.216 | 4.509 | +1.293 |

So one shift doesn't suit every transition. The table of error bars also has the values with all of them moved by 1.293 eV, which shows what that could do to the permittivity and index, and doesn't apply to the edge.

For an error bar both were run again on a 2×1×1 mesh. First r²SCAN, then HSE06:

```
 spin component 1
 k-point     2 :       0.5000    0.0000    0.0000
  band No.  band energies     occupation
    183       1.8853      1.00000
    184       2.0343      1.00000
    185       5.0240      0.00000
    186       5.1134      0.00000
 spin component 1
 k-point     4 :       0.3333    0.3333    0.0000
  band No.  band energies     occupation
    183       1.8829      1.00000
    184       2.0283      1.00000
    185       5.0234      0.00000
    186       5.1102      0.00000
```

```
 spin component 1
 k-point     1 :       0.0000    0.0000    0.0000
  band No.  band energies     occupation
    183       0.9917      1.00000
    184       1.1642      1.00000
    185       5.7250      0.00000
    186       5.8458      0.00000
```

Here the gaps are 5.0234 − 2.0343 = 2.989 eV and 5.7250 − 1.1642 = 4.561 eV, so the hybrid's change is +1.572 eV. HSE06's gaps on the two meshes differ by |4.4894 − 4.5608| = 0.0714 eV.

Spin–orbit coupling was left out, since no p, d or f shell of arsenic or a heavier element makes up 5% of either band edge.

#### Which transitions are allowed

A transition's oscillator strength along an axis is f = ΔE |r|² / (ħ²/2m), with r the dipole between its two states, read from VASP's file WAVEDER. It is added up over degenerate levels, for one spin. ħ²/2m is 3.810 eV Å². Here and below, physical constants are CODATA's. V1 is the highest filled band and C1 the lowest empty one. Here a transition counts as allowed if f reaches 0.05 along some axis, as forbidden if it stays under 0.001, and as weak in between. These are the lowest at the points of the further run, among those from at most the 11 highest filled bands to at most the 7 lowest empty ones, with r²SCAN+rVV10's own energies.

At (0.333, 0, 0):

| ΔE (eV) | Spin | From | To | r² along x, y, z (Å²) | f along x | f along y | f along z | Kind |
| --- | --- | --- | --- | --- | --- | --- | --- | --- |
| 2.990 | 1 | V1 (O p 98%) | C1 (O p 96%) | 0.0001, 0.0001, 0.0002 | 0.0001 | 0.0001 | 0.0001 | forbidden |
| 3.079 | 1 | V1 (O p 98%) | C2 (O p 96%) | 0.0005, 0.0004, 0.0003 | 0.0004 | 0.0003 | 0.0003 | forbidden |
| 3.135 | 1 | V2 (O p 98%) | C1 (O p 96%) | 0.0001, 0.0000, 0.0000 | 0.0001 | 0.0000 | 0.0000 | forbidden |
| 3.223 | 1 | V2 (O p 98%) | C2 (O p 96%) | 0.0001, 0.0001, 0.0002 | 0.0001 | 0.0001 | 0.0002 | forbidden |
| 3.276 | 2 | V1 (O p 98%) | C1 (O p 90%) | 0.0002, 0.0000, 0.0001 | 0.0001 | 0.0000 | 0.0001 | forbidden |
| 3.292 | 1 | V3 (O p 96%) | C1 (O p 96%) | 0.0001, 0.0001, 0.0004 | 0.0001 | 0.0001 | 0.0004 | forbidden |
| 3.336 | 2 | V2 (O p 96%) | C1 (O p 90%) | 0.0011, 0.0003, 0.0004 | 0.0009 | 0.0003 | 0.0003 | forbidden |
| 3.367 | 2 | V3 (O p 98%) | C1 (O p 90%) | 0.0005, 0.0000, 0.0001 | 0.0005 | 0.0000 | 0.0001 | forbidden |
| 3.381 | 1 | V3 (O p 96%) | C2 (O p 96%) | 0.0001, 0.0001, 0.0006 | 0.0001 | 0.0001 | 0.0005 | forbidden |
| 3.440 | 1 | V1 (O p 98%) | C3 (Ta d 79% and O p 11%) | 0.0010, 0.0015, 0.0015 | 0.0009 | 0.0014 | 0.0014 | weak |
| 3.454 | 2 | V1 (O p 98%) | C2 (O p 95%) | 0.0001, 0.0002, 0.0001 | 0.0001 | 0.0002 | 0.0001 | forbidden |
| 3.514 | 2 | V2 (O p 96%) | C2 (O p 95%) | 0.0004, 0.0009, 0.0007 | 0.0004 | 0.0008 | 0.0007 | forbidden |

At (0.333, 0.333, 0):

| ΔE (eV) | Spin | From | To | r² along x, y, z (Å²) | f along x | f along y | f along z | Kind |
| --- | --- | --- | --- | --- | --- | --- | --- | --- |
| 2.992 | 1 | V1 (O p 98%) | C1 (O p 96%) | 0.0001, 0.0000, 0.0005 | 0.0001 | 0.0000 | 0.0004 | forbidden |
| 3.080 | 1 | V1 (O p 98%) | C2 (O p 96%) | 0.0004, 0.0002, 0.0002 | 0.0003 | 0.0001 | 0.0002 | forbidden |
| 3.139 | 1 | V2 (O p 98%) | C1 (O p 96%) | 0.0000, 0.0003, 0.0000 | 0.0000 | 0.0002 | 0.0000 | forbidden |
| 3.227 | 1 | V2 (O p 98%) | C2 (O p 96%) | 0.0001, 0.0003, 0.0000 | 0.0001 | 0.0002 | 0.0000 | forbidden |
| 3.267 | 2 | V1 (O p 98%) | C1 (O p 89%) | 0.0001, 0.0004, 0.0000 | 0.0001 | 0.0004 | 0.0000 | forbidden |
| 3.304 | 1 | V3 (O p 96%) | C1 (O p 96%) | 0.0000, 0.0000, 0.0006 | 0.0000 | 0.0000 | 0.0005 | forbidden |
| 3.343 | 2 | V2 (O p 96%) | C1 (O p 89%) | 0.0004, 0.0024, 0.0002 | 0.0003 | 0.0021 | 0.0002 | weak |
| 3.354 | 2 | V3 (O p 98%) | C1 (O p 89%) | 0.0002, 0.0004, 0.0001 | 0.0002 | 0.0003 | 0.0001 | forbidden |
| 3.392 | 1 | V3 (O p 96%) | C2 (O p 96%) | 0.0000, 0.0002, 0.0023 | 0.0000 | 0.0001 | 0.0020 | weak |
| 3.430 | 1 | V1 (O p 98%) | C3 (Ta d 79% and O p 10%) | 0.0013, 0.0026, 0.0007 | 0.0012 | 0.0023 | 0.0007 | weak |
| 3.452 | 2 | V1 (O p 98%) | C2 (O p 95%) | 0.0002, 0.0000, 0.0002 | 0.0002 | 0.0000 | 0.0001 | forbidden |
| 3.515 | 1 | V1 (O p 98%) | C4 (Ta d 73% and O p 12%) | 0.0037, 0.0005, 0.0020 | 0.0034 | 0.0004 | 0.0018 | weak |

At Γ:

| ΔE (eV) | Spin | From | To | r² along x, y, z (Å²) | f along x | f along y | f along z | Kind |
| --- | --- | --- | --- | --- | --- | --- | --- | --- |
| 3.004 | 1 | V1 (O p 97%) | C1 (O p 95%) | 0.0001, 0.0002, 0.0003 | 0.0001 | 0.0002 | 0.0002 | forbidden |
| 3.079 | 1 | V1 (O p 97%) | C2 (O p 95%) | 0.0004, 0.0013, 0.0011 | 0.0003 | 0.0010 | 0.0009 | weak |
| 3.128 | 1 | V2 (O p 97%) | C1 (O p 95%) | 0.0001, 0.0001, 0.0002 | 0.0001 | 0.0001 | 0.0001 | forbidden |
| 3.204 | 1 | V2 (O p 97%) | C2 (O p 95%) | 0.0006, 0.0000, 0.0001 | 0.0005 | 0.0000 | 0.0001 | forbidden |
| 3.210 | 1 | V3 (O p 96%) | C1 (O p 95%) | 0.0005, 0.0000, 0.0000 | 0.0005 | 0.0000 | 0.0000 | forbidden |
| 3.272 | 2 | V1 (O p 96%) | C1 (O p 94%) | 0.0001, 0.0003, 0.0002 | 0.0001 | 0.0003 | 0.0002 | forbidden |
| 3.286 | 1 | V3 (O p 96%) | C2 (O p 95%) | 0.0005, 0.0001, 0.0006 | 0.0004 | 0.0001 | 0.0006 | forbidden |
| 3.308 | 2 | V2 (O p 98%) | C1 (O p 94%) | 0.0000, 0.0001, 0.0000 | 0.0000 | 0.0001 | 0.0000 | forbidden |
| 3.386 | 2 | V1 (O p 96%) | C2 (O p 91%) | 0.0048, 0.0020, 0.0018 | 0.0042 | 0.0018 | 0.0016 | weak |
| 3.399 | 1 | V1 (O p 97%) | C3 (Ta d 78% and O p 12%) | 0.0027, 0.0006, 0.0004 | 0.0024 | 0.0006 | 0.0004 | weak |
| 3.401 | 2 | V3 (O p 98%) | C1 (O p 94%) | 0.0002, 0.0000, 0.0000 | 0.0002 | 0.0000 | 0.0000 | forbidden |
| 3.422 | 2 | V2 (O p 98%) | C2 (O p 91%) | 0.0001, 0.0011, 0.0008 | 0.0001 | 0.0010 | 0.0008 | weak |

The lowest transition, at (0.333, 0, 0), goes from O p 98% to O p 96%. It is forbidden. None of the transitions listed is allowed.

#### The spectrum

These are rows of VASP's imaginary part, every 0.1 eV and then every 0.5, on the 3×2×2 mesh, from just under the gap, before any shift.

```
  frequency dependent IMAGINARY DIELECTRIC FUNCTION (independent particle, no local field effects) density-density
     E(ev)      X         Y         Z
    2.700000    0.000000    0.000000    0.000000
    2.800000    0.000024    0.000022    0.000025
    2.900000    0.000525    0.000469    0.000515
    3.000000    0.002105    0.002078    0.002117
    3.100000    0.002602    0.002947    0.002899
    3.200000    0.003032    0.004062    0.004048
    3.300000    0.007986    0.010464    0.010450
    3.400000    0.019512    0.015175    0.016046
    3.500000    0.045001    0.017348    0.019954
    3.600000    0.094174    0.025038    0.031613
    3.700000    0.214045    0.049674    0.051578
    3.800000    0.302726    0.073922    0.074525
    3.900000    0.233573    0.105161    0.111882
    4.000000    0.274711    0.184549    0.197103
    4.100000    0.647510    0.375559    0.407630
    4.200000    0.821548    0.610199    0.624570
    4.300000    1.398462    0.849682    0.828194
    4.400000    2.746498    1.200083    1.161969
    4.500000    5.036384    1.453805    1.331603
    4.600000    4.873191    1.839290    1.719207
    4.700000    4.549520    2.463278    2.510146
    4.800000    6.505452    2.915174    3.016070
    4.900000    7.789524    3.240303    3.414882
    5.000000    7.680599    3.597911    3.651726
    5.100000    8.826388    3.841495    3.788695
    5.200000    9.249937    3.746110    3.900279
    5.300000    8.213883    3.716507    4.014048
    5.400000    6.797260    3.514574    3.825974
    5.500000    5.529762    3.773692    3.977985
    5.600000    4.834387    4.070626    4.422006
    5.700000    4.924367    4.371107    4.485143
    5.800000    4.828521    4.815852    4.796262
    5.900000    4.574945    4.869084    4.809866
    6.000000    4.571292    4.705983    4.621702
    6.100000    4.709922    4.521731    4.508288
    6.200000    4.710877    4.436203    4.312379
    6.300000    4.584543    4.504502    4.361808
    6.400000    4.408206    4.612299    4.489612
    6.500000    4.344985    4.489232    4.411445
    6.600000    4.470860    4.400901    4.358703
    6.700000    4.764612    4.571132    4.563150
    6.800000    4.614844    4.488915    4.523727
    6.900000    4.263683    4.284256    4.267256
    7.000000    3.994874    3.998999    4.045173
    7.100000    3.696106    3.732742    3.852631
    7.200000    3.408477    3.678509    3.741162
    7.300000    3.693040    3.428191    3.549251
    7.400000    3.556962    3.302777    3.418164
    7.500000    3.123349    3.226206    3.332364
    7.600000    3.128574    3.117169    3.283253
    7.700000    2.940411    3.452200    3.453771
    7.800000    2.610873    4.244977    3.985154
    7.900000    2.481220    3.768148    3.593355
    8.000000    2.389942    3.001536    2.938371
    8.100000    2.228204    2.539266    2.503794
    8.200000    2.173604    2.300580    2.322576
    8.300000    2.184115    2.187574    2.264607
    8.400000    2.165559    2.103878    2.171869
    8.500000    2.165395    2.211185    2.218600
    8.600000    2.175965    2.211947    2.106620
    8.700000    2.206255    2.071313    1.951254
    8.800000    2.277634    1.985552    2.037748
    8.900000    2.248875    2.046873    2.098377
    9.000000    2.259574    2.216687    2.233418
    9.100000    2.331639    2.425887    2.394871
    9.200000    2.473681    2.532308    2.443792
    9.300000    2.429607    2.434351    2.402622
    9.400000    2.403342    2.154963    2.254620
    9.500000    2.479875    2.044782    2.090006
    9.600000    2.387849    2.266873    2.302315
    9.700000    2.136731    2.294800    2.347907
    9.800000    2.070137    2.144069    2.156071
    9.900000    2.213114    2.249183    2.281485
   10.000000    2.306536    2.314469    2.327028
   10.100000    2.379233    2.304158    2.282270
   10.200000    2.605654    2.461273    2.393612
   10.300000    2.763214    2.663077    2.581133
   10.400000    3.018648    2.742568    2.688952
   10.500000    3.094655    2.956537    2.871157
   10.600000    2.675487    2.932309    2.845958
   10.700000    2.732600    2.969149    2.871319
   10.800000    3.137696    3.160990    3.001607
   10.900000    3.122342    3.078161    2.900153
   11.000000    2.823922    2.778938    2.687371
   11.100000    2.763027    2.655864    2.655770
   11.200000    2.911462    2.714290    2.640525
   11.300000    3.129599    2.956070    2.907054
   11.400000    2.923550    2.841648    2.865849
   11.500000    2.713953    2.727085    2.662509
   11.600000    2.685564    2.807923    2.744991
   11.700000    2.673567    2.875105    2.833673
   11.800000    2.570926    2.927726    2.928026
   11.900000    2.438719    2.820201    2.817959
   12.000000    2.222868    2.707220    2.631183
   12.100000    2.106664    2.547728    2.519470
   12.200000    1.993881    2.414225    2.463901
   12.300000    1.900171    2.304094    2.335174
   12.400000    1.877467    2.207251    2.201428
   12.500000    1.877849    2.185085    2.162034
   12.600000    1.845337    2.104513    2.111732
   12.700000    1.843761    2.125562    2.097102
   12.800000    1.975713    2.195733    2.192763
   12.900000    2.018241    2.119094    2.090498
   13.000000    1.984063    2.004934    1.951169
   13.500000    2.079483    1.709158    1.775749
   14.000000    1.997673    1.745945    1.720278
   14.500000    1.777083    1.706058    1.849478
   15.000000    1.303448    1.582132    1.564286
   15.500000    2.088850    1.729774    1.794622
   16.000000    1.453840    1.474578    1.473807
   16.500000    1.285376    1.439625    1.443503
   17.000000    1.337733    1.439008    1.431198
   17.500000    1.492419    1.394801    1.367135
   18.000000    1.361606    1.351158    1.357123
   18.500000    1.282560    1.340138    1.288869
   19.000000    1.248740    1.246150    1.309817
   19.500000    1.079729    1.241251    1.256974
   20.000000    0.992419    1.117850    1.135162
   20.500000    1.039575    1.039465    1.047926
   21.000000    0.905497    0.972366    1.012008
   21.500000    0.895172    0.989080    0.953528
   22.000000    0.918914    0.996134    1.019987
   22.500000    0.836784    0.960082    0.964681
   23.000000    0.823216    0.984985    0.980285
```

Every transition under 30 eV was moved up by the 1.501 eV that brings the gap to HSE06's, with its dipole kept, and ε₁ was found again. That takes the mean static permittivity from 4.01 to 3.53, with principal values from 3.35 to 3.80.

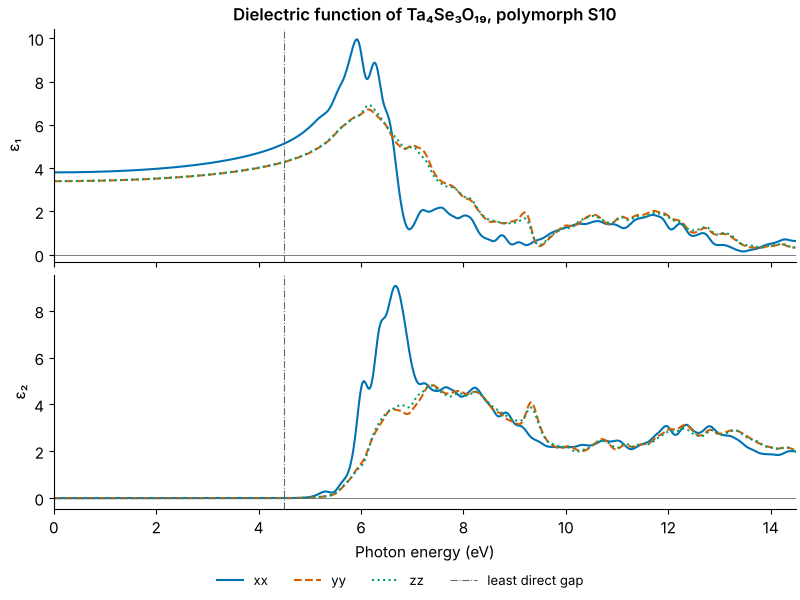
The real (top) and imaginary (bottom) diagonal parts of the dielectric tensor from independent transitions in r²SCAN+rVV10, moved up by 1.50 eV to HSE06's gap, smoothed by 0.05 eV.

The table gives the tensor that results, in the axes above, each value as a mean over 0.02 eV. The complex index is n + ik = √ε, the absorption coefficient is α = 4πk/λ, and the reflectance face on is |(√ε − 1)/(√ε + 1)|². In the table n, k and α are those of the mean of the tensor's diagonal, and R is the mean over its three principal polarisations.

| Energy (eV) | ε₁ xx | ε₁ yy | ε₁ zz | ε₁ xy | ε₁ xz | ε₁ yz | ε₂ xx | ε₂ yy | ε₂ zz | ε₂ xy | ε₂ xz | ε₂ yz | n | k | α (1/µm) | R (%) |
| --- | --- | --- | --- | --- | --- | --- | --- | --- | --- | --- | --- | --- | --- | --- | --- | --- |
| 0.0 | 3.80 | 3.40 | 3.40 | 0.02 | 0.03 | -0.05 | 0.00 | 0.00 | 0.00 | 0.00 | 0.00 | 0.00 | 1.880 | 0.000 | 0.00 | 9.3 |
| 0.5 | 3.81 | 3.40 | 3.41 | 0.02 | 0.03 | -0.05 | 0.00 | 0.00 | 0.00 | 0.00 | 0.00 | 0.00 | 1.882 | 0.000 | 0.00 | 9.4 |
| 1.0 | 3.84 | 3.42 | 3.43 | 0.02 | 0.03 | -0.05 | 0.00 | 0.00 | 0.00 | 0.00 | 0.00 | 0.00 | 1.888 | 0.000 | 0.00 | 9.4 |
| 1.5 | 3.89 | 3.46 | 3.47 | 0.02 | 0.03 | -0.05 | 0.00 | 0.00 | 0.00 | 0.00 | 0.00 | 0.00 | 1.899 | 0.000 | 0.00 | 9.6 |
| 2.0 | 3.97 | 3.51 | 3.52 | 0.02 | 0.03 | -0.05 | 0.00 | 0.00 | 0.00 | 0.00 | 0.00 | 0.00 | 1.915 | 0.000 | 0.00 | 9.8 |
| 2.5 | 4.07 | 3.59 | 3.60 | 0.02 | 0.03 | -0.06 | 0.00 | 0.00 | 0.00 | 0.00 | 0.00 | 0.00 | 1.937 | 0.000 | 0.00 | 10.2 |
| 3.0 | 4.22 | 3.69 | 3.70 | 0.02 | 0.03 | -0.06 | 0.00 | 0.00 | 0.00 | 0.00 | 0.00 | 0.00 | 1.967 | 0.000 | 0.00 | 10.6 |
| 3.5 | 4.42 | 3.82 | 3.83 | 0.02 | 0.03 | -0.07 | 0.00 | 0.00 | 0.00 | 0.00 | 0.00 | 0.00 | 2.006 | 0.000 | 0.00 | 11.2 |
| 3.6 | 4.47 | 3.86 | 3.87 | 0.02 | 0.03 | -0.07 | 0.00 | 0.00 | 0.00 | 0.00 | 0.00 | 0.00 | 2.016 | 0.000 | 0.00 | 11.3 |
| 3.7 | 4.52 | 3.89 | 3.90 | 0.02 | 0.03 | -0.07 | 0.00 | 0.00 | 0.00 | 0.00 | 0.00 | 0.00 | 2.026 | 0.000 | 0.00 | 11.5 |
| 3.8 | 4.58 | 3.93 | 3.94 | 0.02 | 0.03 | -0.08 | 0.00 | 0.00 | 0.00 | 0.00 | 0.00 | 0.00 | 2.036 | 0.000 | 0.00 | 11.6 |
| 3.9 | 4.64 | 3.97 | 3.98 | 0.02 | 0.03 | -0.08 | 0.00 | 0.00 | 0.00 | 0.00 | 0.00 | 0.00 | 2.048 | 0.000 | 0.00 | 11.8 |
| 4.0 | 4.70 | 4.01 | 4.02 | 0.02 | 0.03 | -0.08 | 0.00 | 0.00 | 0.00 | 0.00 | 0.00 | 0.00 | 2.060 | 0.000 | 0.00 | 12.0 |
| 4.1 | 4.77 | 4.05 | 4.07 | 0.03 | 0.03 | -0.08 | 0.00 | 0.00 | 0.00 | 0.00 | 0.00 | 0.00 | 2.073 | 0.000 | 0.00 | 12.2 |
| 4.2 | 4.85 | 4.10 | 4.12 | 0.03 | 0.03 | -0.09 | 0.00 | 0.00 | 0.00 | 0.00 | 0.00 | 0.00 | 2.087 | 0.000 | 0.00 | 12.4 |
| 4.3 | 4.93 | 4.16 | 4.17 | 0.03 | 0.04 | -0.09 | 0.00 | 0.00 | 0.00 | 0.00 | 0.00 | 0.00 | 2.103 | 0.000 | 0.00 | 12.6 |
| 4.4 | 5.03 | 4.22 | 4.23 | 0.03 | 0.04 | -0.10 | 0.00 | 0.00 | 0.00 | 0.00 | 0.00 | 0.00 | 2.119 | 0.000 | 0.00 | 12.8 |
| 4.5 | 5.13 | 4.28 | 4.29 | 0.03 | 0.04 | -0.10 | 0.00 | 0.00 | 0.00 | 0.00 | 0.00 | 0.00 | 2.137 | 0.000 | 0.02 | 13.1 |
| 4.6 | 5.24 | 4.35 | 4.36 | 0.03 | 0.04 | -0.11 | 0.00 | 0.00 | 0.00 | 0.00 | 0.00 | 0.00 | 2.157 | 0.001 | 0.03 | 13.4 |
| 4.7 | 5.37 | 4.43 | 4.44 | 0.03 | 0.04 | -0.12 | 0.00 | 0.00 | 0.00 | 0.00 | 0.00 | 0.00 | 2.179 | 0.001 | 0.04 | 13.7 |
| 4.8 | 5.53 | 4.51 | 4.53 | 0.03 | 0.04 | -0.12 | 0.01 | 0.01 | 0.01 | 0.00 | 0.00 | 0.00 | 2.204 | 0.002 | 0.11 | 14.1 |
| 4.9 | 5.70 | 4.60 | 4.62 | 0.04 | 0.05 | -0.13 | 0.02 | 0.02 | 0.02 | 0.00 | 0.00 | 0.01 | 2.230 | 0.004 | 0.19 | 14.4 |
| 5.0 | 5.90 | 4.71 | 4.73 | 0.04 | 0.04 | -0.15 | 0.04 | 0.02 | 0.02 | 0.01 | 0.01 | 0.01 | 2.261 | 0.006 | 0.31 | 14.9 |
| 5.1 | 6.13 | 4.84 | 4.85 | 0.03 | 0.04 | -0.17 | 0.10 | 0.02 | 0.03 | 0.01 | 0.00 | 0.01 | 2.297 | 0.011 | 0.57 | 15.4 |
| 5.2 | 6.36 | 4.98 | 4.99 | 0.04 | 0.05 | -0.20 | 0.21 | 0.05 | 0.05 | 0.00 | -0.01 | 0.00 | 2.333 | 0.023 | 1.19 | 15.9 |
| 5.3 | 6.52 | 5.13 | 5.15 | 0.06 | 0.07 | -0.23 | 0.30 | 0.07 | 0.07 | 0.01 | 0.01 | -0.01 | 2.367 | 0.032 | 1.70 | 16.4 |
| 5.4 | 6.77 | 5.33 | 5.36 | 0.05 | 0.05 | -0.27 | 0.23 | 0.10 | 0.11 | 0.03 | 0.03 | -0.03 | 2.412 | 0.031 | 1.69 | 17.0 |
| 5.5 | 7.34 | 5.58 | 5.61 | 0.04 | 0.05 | -0.34 | 0.26 | 0.18 | 0.19 | 0.04 | 0.03 | -0.07 | 2.486 | 0.043 | 2.38 | 18.1 |
| 5.6 | 7.84 | 5.85 | 5.87 | 0.04 | 0.03 | -0.41 | 0.64 | 0.37 | 0.40 | 0.04 | 0.05 | -0.19 | 2.555 | 0.092 | 5.22 | 19.0 |
| 5.7 | 8.33 | 6.03 | 6.02 | 0.04 | -0.01 | -0.35 | 0.84 | 0.61 | 0.62 | 0.08 | 0.03 | -0.34 | 2.610 | 0.132 | 7.64 | 19.8 |
| 5.8 | 9.24 | 6.25 | 6.23 | -0.01 | 0.01 | -0.29 | 1.40 | 0.84 | 0.82 | 0.10 | -0.01 | -0.43 | 2.697 | 0.189 | 11.12 | 21.0 |
| 5.9 | 10.11 | 6.38 | 6.38 | -0.11 | 0.01 | -0.12 | 2.75 | 1.21 | 1.17 | 0.08 | 0.02 | -0.54 | 2.779 | 0.308 | 18.40 | 22.3 |
| 6.0 | 9.49 | 6.47 | 6.46 | -0.15 | -0.05 | 0.04 | 5.01 | 1.45 | 1.33 | -0.09 | -0.04 | -0.47 | 2.773 | 0.468 | 28.46 | 23.0 |
| 6.1 | 7.80 | 6.71 | 6.90 | 0.07 | 0.06 | 0.11 | 4.86 | 1.84 | 1.71 | -0.17 | -0.11 | -0.45 | 2.721 | 0.515 | 31.83 | 23.0 |
| 6.2 | 8.60 | 6.69 | 6.90 | 0.14 | 0.08 | 0.32 | 4.56 | 2.48 | 2.52 | 0.04 | -0.03 | -0.38 | 2.780 | 0.573 | 36.00 | 23.8 |
| 6.3 | 9.07 | 6.43 | 6.58 | -0.03 | 0.09 | 0.35 | 6.48 | 2.90 | 3.02 | 0.10 | -0.02 | 0.00 | 2.811 | 0.735 | 46.92 | 25.0 |
| 6.4 | 7.26 | 6.22 | 6.28 | -0.11 | 0.04 | -0.04 | 7.76 | 3.22 | 3.39 | -0.07 | -0.04 | 0.10 | 2.714 | 0.883 | 57.27 | 25.3 |
| 6.5 | 6.65 | 5.97 | 5.91 | 0.09 | 0.21 | -0.15 | 7.70 | 3.60 | 3.65 | -0.16 | -0.10 | -0.16 | 2.657 | 0.939 | 61.84 | 25.3 |
| 6.6 | 5.75 | 5.44 | 5.59 | 0.17 | 0.20 | -0.16 | 8.83 | 3.84 | 3.79 | 0.02 | 0.19 | -0.28 | 2.592 | 1.059 | 70.81 | 25.8 |
| 6.7 | 3.71 | 5.13 | 5.37 | 0.02 | -0.07 | 0.04 | 9.19 | 3.75 | 3.90 | 0.11 | 0.13 | -0.60 | 2.458 | 1.142 | 77.56 | 26.1 |
| 6.8 | 2.02 | 4.90 | 5.03 | -0.02 | -0.04 | 0.53 | 8.24 | 3.73 | 4.02 | -0.05 | -0.12 | -0.42 | 2.306 | 1.155 | 79.63 | 25.8 |
| 6.9 | 1.12 | 4.89 | 4.84 | 0.12 | 0.21 | 0.59 | 6.84 | 3.53 | 3.84 | -0.05 | -0.12 | 0.07 | 2.189 | 1.082 | 75.64 | 24.7 |
| 7.0 | 1.23 | 5.09 | 5.04 | 0.16 | 0.28 | 0.21 | 5.54 | 3.77 | 3.97 | 0.05 | 0.09 | 0.41 | 2.193 | 1.009 | 71.59 | 23.7 |
| 7.1 | 1.73 | 4.95 | 4.81 | 0.07 | 0.16 | -0.24 | 4.85 | 4.05 | 4.42 | 0.16 | 0.25 | 0.21 | 2.202 | 1.008 | 72.53 | 23.0 |
| 7.2 | 2.15 | 4.88 | 4.51 | -0.02 | -0.03 | -0.14 | 4.92 | 4.38 | 4.50 | 0.08 | 0.26 | -0.13 | 2.219 | 1.036 | 75.60 | 23.1 |
| 7.3 | 1.94 | 4.50 | 4.25 | 0.04 | -0.12 | -0.09 | 4.84 | 4.81 | 4.79 | 0.11 | 0.13 | -0.07 | 2.185 | 1.101 | 81.49 | 23.6 |
| 7.4 | 2.06 | 3.88 | 3.69 | -0.10 | -0.13 | -0.11 | 4.58 | 4.87 | 4.81 | 0.19 | 0.02 | -0.21 | 2.115 | 1.123 | 84.26 | 23.1 |
| 7.5 | 2.15 | 3.52 | 3.40 | -0.26 | -0.08 | -0.01 | 4.56 | 4.70 | 4.61 | 0.02 | -0.08 | -0.19 | 2.067 | 1.118 | 84.96 | 22.6 |
| 7.6 | 2.21 | 3.32 | 3.22 | -0.15 | 0.02 | 0.01 | 4.69 | 4.51 | 4.48 | -0.23 | -0.14 | -0.23 | 2.041 | 1.117 | 86.07 | 22.3 |
| 7.7 | 1.88 | 3.26 | 3.12 | 0.07 | 0.12 | 0.04 | 4.74 | 4.45 | 4.32 | -0.22 | -0.07 | -0.14 | 2.005 | 1.123 | 87.68 | 22.3 |
| 7.8 | 1.80 | 3.17 | 3.14 | 0.14 | 0.14 | -0.12 | 4.60 | 4.50 | 4.37 | -0.12 | -0.09 | -0.21 | 1.993 | 1.127 | 89.08 | 22.3 |
| 7.9 | 1.62 | 2.92 | 2.93 | 0.15 | 0.26 | -0.02 | 4.39 | 4.60 | 4.50 | -0.08 | 0.02 | -0.50 | 1.953 | 1.151 | 92.20 | 22.5 |
| 8.0 | 1.85 | 2.63 | 2.66 | 0.20 | 0.16 | 0.34 | 4.32 | 4.50 | 4.42 | 0.00 | 0.14 | -0.47 | 1.923 | 1.148 | 93.05 | 22.2 |
| 8.1 | 1.78 | 2.59 | 2.65 | 0.16 | 0.15 | 0.38 | 4.50 | 4.40 | 4.35 | 0.07 | 0.12 | -0.21 | 1.916 | 1.153 | 94.64 | 22.2 |
| 8.2 | 1.53 | 2.38 | 2.45 | 0.12 | 0.13 | 0.38 | 4.77 | 4.57 | 4.57 | 0.09 | 0.18 | -0.13 | 1.900 | 1.220 | 101.37 | 23.4 |
| 8.3 | 0.99 | 1.99 | 2.02 | 0.11 | 0.06 | 0.24 | 4.61 | 4.49 | 4.52 | 0.15 | 0.23 | -0.06 | 1.802 | 1.259 | 105.90 | 23.8 |
| 8.4 | 0.77 | 1.73 | 1.77 | -0.03 | -0.03 | 0.33 | 4.26 | 4.30 | 4.28 | 0.17 | 0.21 | -0.20 | 1.722 | 1.242 | 105.77 | 23.3 |
| 8.5 | 0.72 | 1.50 | 1.60 | -0.05 | -0.07 | 0.45 | 4.01 | 4.01 | 4.05 | 0.04 | 0.17 | -0.01 | 1.657 | 1.213 | 104.51 | 22.6 |
| 8.6 | 0.56 | 1.54 | 1.56 | 0.02 | -0.11 | 0.38 | 3.70 | 3.72 | 3.85 | 0.05 | 0.11 | 0.09 | 1.607 | 1.168 | 101.82 | 21.6 |
| 8.7 | 0.88 | 1.50 | 1.49 | -0.02 | -0.08 | 0.33 | 3.41 | 3.67 | 3.73 | 0.08 | 0.05 | 0.22 | 1.600 | 1.126 | 99.29 | 20.5 |
| 8.8 | 0.89 | 1.43 | 1.45 | -0.08 | -0.09 | 0.11 | 3.69 | 3.44 | 3.56 | 0.05 | 0.06 | 0.24 | 1.586 | 1.123 | 100.17 | 20.3 |
| 8.9 | 0.47 | 1.52 | 1.45 | -0.12 | -0.14 | 0.11 | 3.56 | 3.31 | 3.43 | -0.07 | -0.05 | 0.10 | 1.544 | 1.113 | 100.37 | 20.2 |
| 9.0 | 0.50 | 1.54 | 1.48 | 0.05 | 0.03 | 0.16 | 3.11 | 3.23 | 3.34 | -0.21 | -0.17 | 0.21 | 1.518 | 1.063 | 96.97 | 19.0 |
| 9.1 | 0.61 | 1.71 | 1.54 | 0.23 | 0.18 | -0.16 | 3.12 | 3.11 | 3.27 | -0.04 | -0.01 | 0.35 | 1.534 | 1.031 | 95.12 | 18.5 |
| 9.2 | 0.42 | 2.06 | 1.75 | 0.11 | 0.08 | -0.62 | 2.95 | 3.43 | 3.44 | 0.12 | 0.11 | -0.14 | 1.578 | 1.037 | 96.67 | 19.3 |
| 9.3 | 0.48 | 1.55 | 1.35 | -0.01 | 0.01 | -0.07 | 2.62 | 4.24 | 3.99 | 0.04 | 0.06 | -1.08 | 1.568 | 1.154 | 108.73 | 20.8 |
| 9.4 | 0.65 | 0.46 | 0.52 | 0.06 | 0.03 | 1.06 | 2.48 | 3.79 | 3.62 | -0.05 | 0.02 | -0.62 | 1.395 | 1.183 | 112.70 | 22.0 |
| 9.5 | 0.70 | 0.37 | 0.43 | 0.15 | 0.07 | 0.97 | 2.39 | 3.01 | 2.95 | 0.01 | 0.03 | 0.20 | 1.290 | 1.078 | 103.84 | 20.9 |
| 9.6 | 0.82 | 0.55 | 0.60 | 0.10 | 0.05 | 0.63 | 2.22 | 2.54 | 2.50 | 0.09 | 0.06 | 0.46 | 1.258 | 0.962 | 93.60 | 17.5 |
| 9.7 | 1.00 | 0.83 | 0.89 | 0.06 | 0.06 | 0.39 | 2.18 | 2.30 | 2.32 | 0.05 | 0.03 | 0.51 | 1.294 | 0.877 | 86.21 | 14.5 |
| 9.8 | 1.09 | 1.01 | 1.02 | 0.11 | 0.10 | 0.21 | 2.18 | 2.19 | 2.26 | 0.03 | 0.03 | 0.47 | 1.319 | 0.838 | 83.22 | 13.2 |
| 9.9 | 1.19 | 1.23 | 1.16 | 0.16 | 0.15 | 0.16 | 2.17 | 2.11 | 2.17 | 0.09 | 0.10 | 0.40 | 1.351 | 0.795 | 79.82 | 12.3 |
| 10.0 | 1.25 | 1.38 | 1.26 | 0.09 | 0.08 | 0.14 | 2.17 | 2.21 | 2.22 | 0.18 | 0.21 | 0.43 | 1.389 | 0.793 | 80.42 | 12.2 |
| 10.1 | 1.33 | 1.31 | 1.20 | 0.02 | -0.02 | 0.02 | 2.17 | 2.22 | 2.11 | 0.12 | 0.15 | 0.41 | 1.377 | 0.786 | 80.46 | 12.1 |
| 10.2 | 1.41 | 1.36 | 1.43 | 0.05 | 0.02 | 0.02 | 2.20 | 2.07 | 1.94 | 0.10 | 0.10 | 0.33 | 1.397 | 0.741 | 76.58 | 11.2 |
| 10.3 | 1.44 | 1.54 | 1.62 | 0.06 | 0.04 | 0.04 | 2.29 | 1.99 | 2.05 | 0.13 | 0.14 | 0.35 | 1.438 | 0.733 | 76.52 | 11.2 |
| 10.4 | 1.40 | 1.73 | 1.70 | 0.02 | 0.01 | -0.04 | 2.25 | 2.05 | 2.10 | 0.17 | 0.15 | 0.34 | 1.463 | 0.728 | 76.75 | 11.3 |
| 10.5 | 1.50 | 1.85 | 1.80 | -0.03 | -0.02 | 0.02 | 2.25 | 2.20 | 2.22 | 0.13 | 0.17 | 0.27 | 1.504 | 0.739 | 78.66 | 11.7 |
| 10.6 | 1.57 | 1.84 | 1.77 | 0.00 | -0.06 | 0.08 | 2.33 | 2.41 | 2.39 | 0.10 | 0.16 | 0.39 | 1.527 | 0.779 | 83.72 | 12.6 |
| 10.7 | 1.52 | 1.64 | 1.62 | -0.02 | -0.11 | -0.04 | 2.47 | 2.54 | 2.45 | 0.14 | 0.11 | 0.52 | 1.508 | 0.825 | 89.48 | 13.4 |
| 10.8 | 1.39 | 1.41 | 1.51 | -0.05 | -0.07 | -0.18 | 2.44 | 2.44 | 2.40 | 0.11 | 0.04 | 0.47 | 1.459 | 0.832 | 91.10 | 13.4 |
| 10.9 | 1.42 | 1.40 | 1.44 | -0.04 | -0.04 | -0.23 | 2.41 | 2.15 | 2.26 | 0.09 | 0.06 | 0.43 | 1.431 | 0.794 | 87.69 | 12.6 |
| 11.0 | 1.38 | 1.67 | 1.62 | -0.08 | -0.04 | -0.26 | 2.48 | 2.04 | 2.09 | 0.09 | 0.07 | 0.44 | 1.458 | 0.755 | 84.23 | 12.0 |
| 11.1 | 1.20 | 1.80 | 1.78 | -0.06 | -0.05 | -0.36 | 2.38 | 2.26 | 2.30 | 0.01 | 0.07 | 0.47 | 1.483 | 0.780 | 87.78 | 12.9 |
| 11.2 | 1.27 | 1.63 | 1.57 | 0.02 | -0.04 | -0.52 | 2.13 | 2.29 | 2.35 | 0.01 | 0.02 | 0.42 | 1.448 | 0.779 | 88.47 | 12.7 |
| 11.3 | 1.52 | 1.73 | 1.66 | 0.03 | 0.00 | -0.63 | 2.07 | 2.15 | 2.16 | 0.08 | 0.04 | 0.27 | 1.469 | 0.723 | 82.79 | 11.8 |
| 11.4 | 1.67 | 1.85 | 1.79 | 0.00 | -0.01 | -0.65 | 2.22 | 2.26 | 2.28 | 0.07 | 0.05 | 0.12 | 1.523 | 0.739 | 85.41 | 12.4 |
| 11.5 | 1.70 | 1.83 | 1.73 | 0.03 | 0.02 | -0.66 | 2.32 | 2.31 | 2.33 | 0.07 | 0.05 | -0.02 | 1.526 | 0.760 | 88.62 | 12.8 |
| 11.6 | 1.78 | 1.92 | 1.80 | 0.04 | 0.04 | -0.62 | 2.37 | 2.29 | 2.28 | 0.12 | 0.09 | -0.14 | 1.546 | 0.748 | 87.92 | 12.5 |
| 11.7 | 1.87 | 2.05 | 1.94 | -0.01 | 0.02 | -0.54 | 2.59 | 2.46 | 2.39 | 0.16 | 0.14 | -0.24 | 1.598 | 0.777 | 92.10 | 13.2 |
| 11.8 | 1.77 | 1.98 | 1.91 | -0.05 | -0.03 | -0.50 | 2.77 | 2.67 | 2.59 | 0.13 | 0.15 | -0.29 | 1.606 | 0.834 | 99.70 | 14.3 |
| 11.9 | 1.70 | 1.93 | 1.87 | -0.04 | -0.05 | -0.46 | 3.02 | 2.75 | 2.69 | 0.12 | 0.11 | -0.42 | 1.613 | 0.875 | 105.49 | 15.1 |
| 12.0 | 1.21 | 1.81 | 1.73 | -0.05 | -0.02 | -0.27 | 3.11 | 2.96 | 2.87 | 0.13 | 0.09 | -0.53 | 1.574 | 0.946 | 115.08 | 16.3 |
| 12.1 | 1.16 | 1.61 | 1.56 | -0.06 | 0.02 | -0.07 | 2.68 | 2.93 | 2.85 | 0.13 | 0.16 | -0.44 | 1.518 | 0.928 | 113.79 | 15.7 |
| 12.2 | 1.46 | 1.61 | 1.54 | -0.09 | -0.06 | -0.07 | 2.74 | 2.97 | 2.87 | 0.15 | 0.24 | -0.28 | 1.547 | 0.924 | 114.20 | 15.7 |
| 12.3 | 1.37 | 1.45 | 1.39 | -0.13 | -0.17 | -0.16 | 3.13 | 3.14 | 2.99 | 0.12 | 0.21 | -0.35 | 1.549 | 0.997 | 124.26 | 17.3 |
| 12.4 | 0.92 | 1.09 | 1.13 | -0.14 | -0.22 | -0.03 | 3.12 | 3.09 | 2.90 | 0.13 | 0.17 | -0.42 | 1.460 | 1.040 | 130.72 | 18.1 |
| 12.5 | 0.86 | 1.00 | 1.12 | -0.22 | -0.27 | 0.07 | 2.83 | 2.80 | 2.70 | 0.08 | 0.08 | -0.35 | 1.404 | 0.989 | 125.36 | 17.0 |
| 12.6 | 0.94 | 1.11 | 1.16 | -0.18 | -0.24 | 0.11 | 2.76 | 2.65 | 2.64 | -0.01 | 0.01 | -0.26 | 1.407 | 0.954 | 121.81 | 16.2 |
| 12.7 | 1.04 | 1.27 | 1.29 | -0.14 | -0.23 | 0.08 | 2.91 | 2.72 | 2.64 | -0.03 | -0.05 | -0.17 | 1.450 | 0.950 | 122.31 | 16.1 |
| 12.8 | 0.77 | 1.15 | 1.25 | -0.11 | -0.16 | -0.01 | 3.12 | 2.96 | 2.91 | -0.01 | -0.09 | -0.19 | 1.455 | 1.029 | 133.56 | 17.9 |
| 12.9 | 0.45 | 0.90 | 0.92 | -0.16 | -0.13 | 0.02 | 2.94 | 2.84 | 2.87 | -0.02 | -0.07 | -0.29 | 1.367 | 1.054 | 137.78 | 18.6 |
| 13.0 | 0.45 | 0.96 | 0.95 | -0.13 | -0.11 | 0.16 | 2.72 | 2.73 | 2.66 | -0.10 | -0.08 | -0.31 | 1.342 | 1.007 | 132.66 | 17.5 |
| 13.1 | 0.45 | 0.97 | 1.02 | -0.05 | -0.10 | 0.26 | 2.68 | 2.80 | 2.74 | -0.12 | -0.12 | -0.14 | 1.355 | 1.010 | 134.13 | 17.7 |
| 13.2 | 0.37 | 0.88 | 0.94 | 0.00 | 0.00 | 0.15 | 2.67 | 2.88 | 2.84 | -0.08 | -0.13 | 0.02 | 1.345 | 1.039 | 139.01 | 18.4 |
| 13.3 | 0.25 | 0.70 | 0.77 | 0.04 | 0.03 | -0.04 | 2.56 | 2.92 | 2.92 | -0.05 | -0.04 | -0.06 | 1.310 | 1.069 | 144.04 | 19.3 |
| 13.4 | 0.17 | 0.53 | 0.52 | 0.01 | -0.02 | 0.04 | 2.44 | 2.83 | 2.82 | 0.02 | 0.00 | -0.22 | 1.251 | 1.078 | 146.36 | 19.8 |
| 13.5 | 0.14 | 0.40 | 0.44 | -0.03 | -0.04 | 0.15 | 2.22 | 2.71 | 2.63 | 0.01 | -0.03 | -0.17 | 1.197 | 1.053 | 144.06 | 19.4 |
| 13.6 | 0.23 | 0.33 | 0.43 | 0.00 | 0.00 | 0.12 | 2.11 | 2.55 | 2.52 | 0.00 | -0.02 | -0.14 | 1.171 | 1.021 | 140.75 | 18.7 |
| 13.7 | 0.25 | 0.33 | 0.40 | -0.01 | -0.01 | 0.19 | 2.01 | 2.42 | 2.47 | 0.05 | 0.02 | -0.20 | 1.151 | 0.999 | 138.77 | 18.2 |
| 13.8 | 0.35 | 0.31 | 0.31 | -0.07 | -0.06 | 0.32 | 1.90 | 2.31 | 2.34 | 0.04 | 0.03 | -0.05 | 1.125 | 0.969 | 135.58 | 17.6 |
| 13.9 | 0.45 | 0.38 | 0.38 | -0.08 | -0.08 | 0.20 | 1.88 | 2.20 | 2.20 | 0.00 | -0.03 | 0.07 | 1.126 | 0.930 | 130.96 | 16.5 |
| 14.0 | 0.51 | 0.40 | 0.42 | -0.06 | -0.03 | 0.13 | 1.88 | 2.19 | 2.16 | -0.04 | -0.08 | 0.04 | 1.132 | 0.916 | 129.98 | 15.9 |
| 14.1 | 0.56 | 0.42 | 0.44 | -0.01 | 0.03 | 0.13 | 1.84 | 2.11 | 2.11 | -0.04 | -0.05 | 0.05 | 1.128 | 0.895 | 127.94 | 15.4 |
| 14.2 | 0.67 | 0.50 | 0.52 | 0.01 | 0.04 | 0.07 | 1.84 | 2.13 | 2.10 | 0.00 | 0.01 | 0.08 | 1.155 | 0.876 | 126.11 | 14.6 |
| 14.3 | 0.72 | 0.42 | 0.45 | -0.01 | 0.00 | -0.01 | 1.98 | 2.19 | 2.19 | 0.03 | 0.04 | 0.00 | 1.166 | 0.909 | 131.73 | 15.5 |
| 14.4 | 0.64 | 0.33 | 0.33 | -0.03 | -0.03 | 0.08 | 2.01 | 2.12 | 2.09 | 0.03 | 0.05 | -0.11 | 1.130 | 0.917 | 133.86 | 16.0 |
| 14.5 | 0.64 | 0.33 | 0.38 | -0.06 | -0.06 | 0.18 | 1.99 | 2.01 | 1.96 | 0.02 | 0.04 | -0.03 | 1.116 | 0.891 | 130.90 | 15.5 |
| 15.0 | 0.45 | 0.38 | 0.38 | -0.05 | -0.02 | -0.04 | 2.08 | 1.71 | 1.78 | 0.01 | -0.03 | 0.21 | 1.073 | 0.865 | 131.50 | 14.9 |
| 15.5 | 0.26 | 0.52 | 0.50 | 0.00 | 0.03 | 0.00 | 2.00 | 1.74 | 1.72 | 0.00 | 0.00 | 0.18 | 1.072 | 0.849 | 133.33 | 14.5 |
| 16.0 | 0.11 | 0.61 | 0.68 | 0.03 | 0.08 | -0.10 | 1.78 | 1.71 | 1.85 | 0.07 | 0.10 | 0.13 | 1.074 | 0.828 | 134.31 | 14.2 |
| 16.5 | 0.36 | 0.55 | 0.56 | -0.01 | -0.04 | -0.07 | 1.31 | 1.58 | 1.56 | 0.01 | 0.01 | -0.17 | 1.013 | 0.732 | 122.47 | 11.8 |
| 17.0 | 0.14 | 0.69 | 0.71 | -0.14 | -0.15 | 0.26 | 2.10 | 1.72 | 1.79 | 0.01 | 0.02 | 0.32 | 1.107 | 0.844 | 145.45 | 14.6 |
| 17.5 | 0.29 | 0.45 | 0.45 | 0.05 | 0.02 | -0.09 | 1.45 | 1.47 | 1.47 | 0.00 | -0.01 | -0.02 | 0.979 | 0.749 | 132.81 | 12.6 |
| 18.0 | 0.36 | 0.43 | 0.42 | -0.02 | -0.03 | -0.01 | 1.29 | 1.44 | 1.44 | 0.00 | 0.00 | -0.01 | 0.961 | 0.723 | 131.92 | 12.0 |
| 18.5 | 0.57 | 0.51 | 0.54 | 0.02 | 0.01 | -0.06 | 1.34 | 1.44 | 1.43 | 0.04 | 0.03 | 0.01 | 1.012 | 0.693 | 129.97 | 10.6 |
| 19.0 | 0.39 | 0.45 | 0.47 | 0.00 | -0.01 | -0.08 | 1.50 | 1.40 | 1.37 | 0.02 | 0.03 | 0.01 | 0.980 | 0.724 | 139.48 | 11.8 |
| 19.5 | 0.30 | 0.41 | 0.40 | 0.00 | -0.01 | -0.04 | 1.36 | 1.35 | 1.36 | 0.01 | 0.00 | -0.03 | 0.942 | 0.721 | 142.44 | 12.2 |
| 20.0 | 0.18 | 0.39 | 0.38 | -0.01 | -0.03 | 0.00 | 1.28 | 1.34 | 1.29 | 0.01 | 0.00 | -0.05 | 0.911 | 0.716 | 145.15 | 12.6 |
| 20.5 | 0.16 | 0.24 | 0.25 | -0.02 | -0.04 | 0.02 | 1.25 | 1.25 | 1.31 | -0.01 | 0.00 | -0.03 | 0.866 | 0.732 | 152.07 | 13.8 |
| 21.0 | 0.19 | 0.36 | 0.31 | 0.02 | 0.01 | -0.01 | 1.08 | 1.24 | 1.26 | 0.00 | -0.01 | -0.08 | 0.869 | 0.686 | 146.07 | 12.4 |
| 21.5 | 0.15 | 0.26 | 0.26 | 0.01 | 0.00 | 0.06 | 0.99 | 1.12 | 1.14 | 0.02 | 0.00 | -0.07 | 0.815 | 0.664 | 144.65 | 12.8 |
| 22.0 | 0.26 | 0.24 | 0.24 | -0.01 | -0.02 | 0.06 | 1.04 | 1.04 | 1.05 | 0.01 | 0.01 | 0.03 | 0.813 | 0.641 | 142.88 | 12.1 |
| 22.5 | 0.23 | 0.23 | 0.25 | 0.01 | -0.01 | 0.02 | 0.90 | 0.97 | 1.01 | -0.02 | -0.01 | 0.02 | 0.784 | 0.614 | 140.07 | 11.9 |
| 23.0 | 0.22 | 0.28 | 0.28 | -0.03 | -0.01 | 0.00 | 0.90 | 0.99 | 0.95 | 0.02 | 0.00 | -0.04 | 0.788 | 0.600 | 139.82 | 11.4 |
| 23.5 | 0.27 | 0.23 | 0.27 | -0.03 | -0.01 | -0.03 | 0.92 | 1.00 | 1.02 | -0.01 | -0.01 | -0.02 | 0.797 | 0.615 | 146.42 | 11.6 |
| 24.0 | 0.20 | 0.17 | 0.18 | -0.01 | 0.00 | 0.02 | 0.84 | 0.96 | 0.97 | -0.04 | -0.03 | -0.05 | 0.749 | 0.615 | 149.48 | 12.8 |
| 24.5 | 0.21 | 0.13 | 0.11 | -0.02 | -0.01 | 0.03 | 0.82 | 0.98 | 0.98 | -0.01 | 0.01 | -0.01 | 0.739 | 0.629 | 156.22 | 13.6 |
| 25.0 | 0.12 | 0.11 | 0.08 | 0.00 | -0.01 | 0.01 | 0.88 | 0.88 | 0.85 | 0.00 | 0.00 | -0.03 | 0.700 | 0.622 | 157.67 | 14.6 |

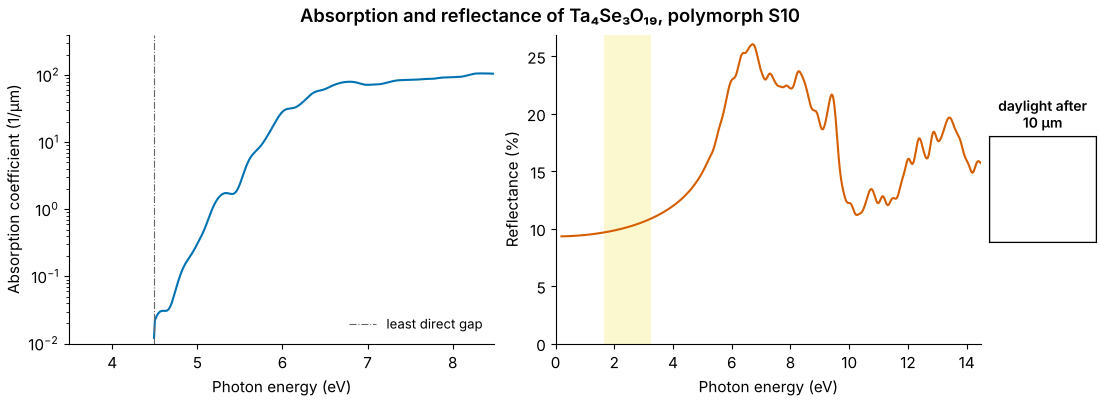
The absorption coefficient of the mean permittivity (left), and the reflectance face on as a mean over polarisations, smoothed by 0.05 eV (middle), moved up by 1.50 eV to HSE06's gap. Yellow marks the visible range. The square is the colour of daylight after 10 µm of the crystal, with no loss to reflection.

Daylight that has passed 10 µm of the crystal has the CIELAB coordinates L* 100, a* 0, b* 0, which is colourless. With no shift it has L* 100, a* 0, b* 0, which is colourless. Daylight and the eye are the CIE's standards, D65 and the observer of 1931. Excitons, which are left out, absorb below the gap, and so could colour it.

These are the most prominent peaks of the mean ε₂ between bands below 14 eV, after smoothing by 0.1 eV. The shares are those of the transitions within 0.25 eV of each, by the shells on which they start and end.

| Energy (eV) | ε₂ | Largest shares |
| --- | --- | --- |
| 6.68 | 5.43 | O p → Ta d 59% and O p → O p 17% |
| 12.32 | 2.99 | O p → Ta d 34%, O p → O p 22% and O p → Se p 9% |

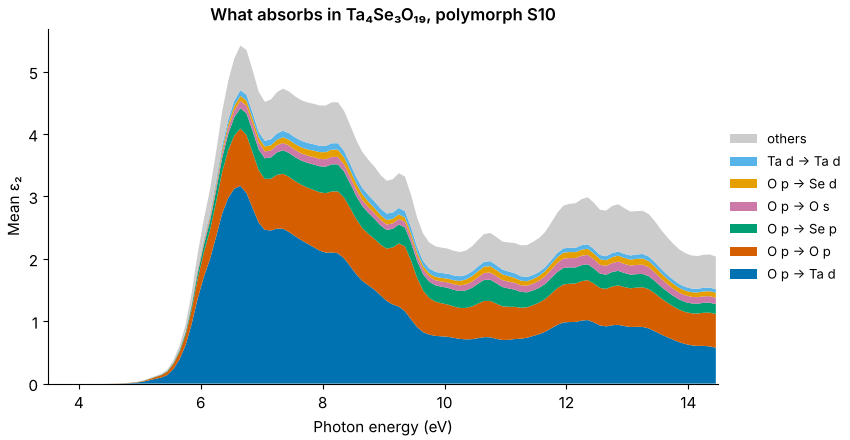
The mean ε₂, moved up by 1.50 eV to HSE06's gap, smoothed by 0.1 eV and split by the shells on which its transitions start and end. The shares are those at the coarser mesh's points, by the states' weights in the atoms' spheres.

#### Energy loss and films

A fast electron loses energy in proportion to −Im(1/ε), which peaks at a plasmon, where ε₁ passes through zero. A peak at which ε₁ stays far from zero comes from transitions between bands, and the main plasmon can lie above the range shown. Local fields, which are left out, move such peaks, and transitions above 30 eV count here only by their static part. The curve is highest near the end of its range, and isn't reliable there, since local fields can damp such a rise strongly and the calculated bands are running out.

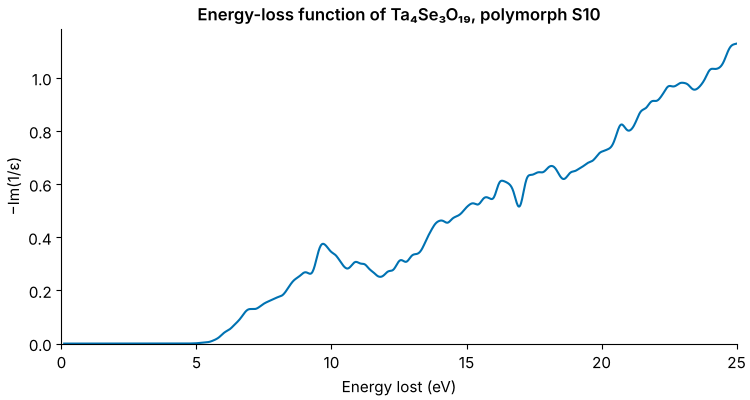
The loss function of the mean permittivity, as fast electrons would see it at small angles, moved up by 1.50 eV to HSE06's gap, smoothed by 0.1 eV.

| Peak (eV) | −Im(1/ε) | ε₁ there | ε₂ there |
| --- | --- | --- | --- |
| 9.68 | 0.38 | 0.86 | 2.28 |

A free-standing film of thickness d passes the share |(1 − r²) e^(iδ) / (1 − r² e^(2iδ))|² of the light, with r = (√ε − 1)/(√ε + 1) and δ = 2π √ε d/λ. The table gives it in %, for the mean permittivity.

| Wavelength (nm) | 50 nm | 200 nm | 1000 nm |
| --- | --- | --- | --- |
| 193 | 3.3 | 0.0 | 0.0 |
| 248 | 92.4 | 57.2 | 53.9 |
| 355 | 64.8 | 76.9 | 73.1 |
| 405 | 65.2 | 98.5 | 77.1 |
| 486 | 68.6 | 68.4 | 99.8 |
| 589 | 73.7 | 75.5 | 67.2 |
| 656 | 76.8 | 89.4 | 88.5 |
| 1064 | 88.5 | 77.6 | 68.9 |
| 1550 | 94.0 | 68.6 | 69.5 |
| 2500 | 97.6 | 76.9 | 68.7 |

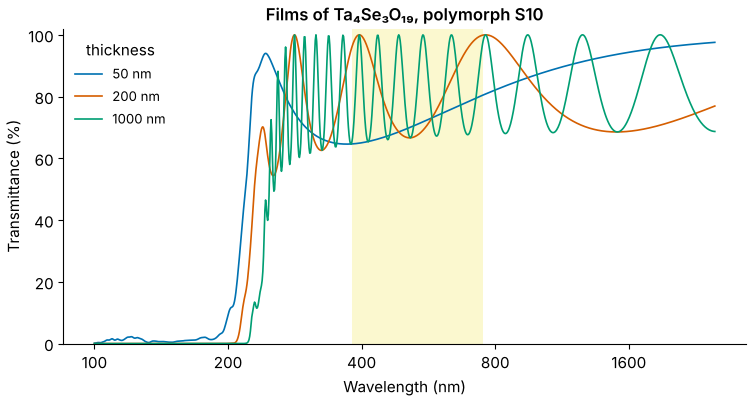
The transmittance of free-standing films of fine grains, with their interference fringes, moved up by 1.50 eV to HSE06's gap. Yellow marks the visible range.

#### Refractive index

Under the gap the principal indices are the roots of the tensor's eigenvalues, and the birefringence is the greatest less the least. The lattice's part, which lowers the index in the infrared, is left out.

| Wavelength (nm) | Least | Middle | Greatest | Mean | Birefringence |
| --- | --- | --- | --- | --- | --- |
| 355 | 1.937 | 1.974 | 2.102 | 2.004 | 0.164 |
| 405 | 1.908 | 1.941 | 2.059 | 1.970 | 0.151 |
| 486 | 1.882 | 1.912 | 2.022 | 1.939 | 0.140 |
| 589 | 1.864 | 1.893 | 1.997 | 1.918 | 0.133 |
| 656 | 1.857 | 1.886 | 1.988 | 1.910 | 0.131 |
| 1064 | 1.840 | 1.867 | 1.964 | 1.890 | 0.124 |
| 1550 | 1.835 | 1.861 | 1.957 | 1.884 | 0.122 |
| 2500 | 1.832 | 1.858 | 1.953 | 1.881 | 0.121 |
| 5000 | 1.830 | 1.857 | 1.951 | 1.879 | 0.121 |

The Abbe number is (n₅₈₉ − 1)/(n₄₈₆ − n₆₅₆) = 0.9182/0.02857 = 32. Infrared phonons and excitons, which are missing, would both lower it.

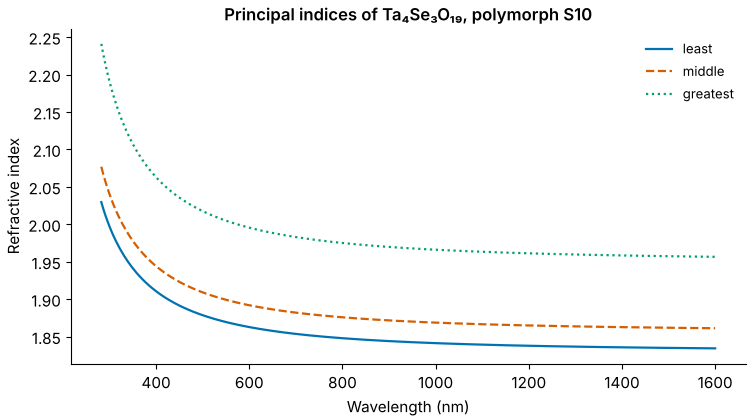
The three principal refractive indices where the crystal doesn't absorb by direct transitions, moved up by 1.50 eV to HSE06's gap. The lattice's part is left out.

Up to 3.37 eV the mean permittivity fits Sellmeier's form n² = 1.8690 + 1.6643 λ²/(λ² − 0.02856), with λ in µm, and misses by 9.5e-05 as a root mean square. From it come the group index, n − λ dn/dλ, and the dispersion of the group velocity, λ³/(2πc²) d²n/dλ². The lattice's part, which turns the dispersion negative in the infrared, is left out.

| Wavelength (nm) | Index | Group index | Dispersion (fs²/mm) |
| --- | --- | --- | --- |
| 405 | 1.971 | 2.186 | 577 |
| 486 | 1.940 | 2.074 | 402 |
| 589 | 1.919 | 2.004 | 293 |
| 656 | 1.911 | 1.977 | 250 |
| 1064 | 1.891 | 1.914 | 136 |
| 1550 | 1.885 | 1.896 | 90 |
| 2500 | 1.882 | 1.886 | 54 |

#### Error bars

Each value was found again from the coarser mesh's spectrum, and with the gap raised by its own error bar. Its error bar is the root of the sum of the two changes' squares. That covers the sampling of the Brillouin zone alone. The last column has each value with r²SCAN+rVV10's own gap, and so shows how much it hangs on the functional. Neither covers excitons, local fields or the lattice's motion.

|  | Finer mesh | Coarser mesh | Gap raised by its error bar | ± | Shifted by 1.29 eV | With no shift |
| --- | --- | --- | --- | --- | --- | --- |
| Mean electronic permittivity after the shift | 3.533 | 3.558 | 3.515 | 0.031 | 3.589 | 4.013 |
| Least principal permittivity | 3.348 | 3.360 | 3.332 | 0.020 | 3.398 | 3.771 |
| Greatest principal permittivity | 3.805 | 3.798 | 3.783 | 0.023 | 3.870 | 4.369 |
| Mean index at 589 nm | 1.9182 | 1.9252 | 1.9122 | 0.0092 | 1.9361 | 2.0780 |
| Birefringence at 589 nm without local fields | 0.1333 | 0.1282 | 0.1318 | 0.0053 | 0.1378 | 0.1785 |
| Abbe number | 32.1 | 32.1 | 32.9 | 0.7 | 30.0 | 17.8 |
| Energy at which absorption first reaches 1 per µm (eV) | 5.173 | 5.200 | 5.243 | 0.074 | 4.972 | 3.736 |
| Absorption 0.5 eV above the least direct gap (1/µm) | 0.29 | 0.35 | 0.30 | 0.06 | 0.28 | 0.20 |
| Absorption 1 eV above the least direct gap (1/µm) | 2.24 | 3.19 | 2.28 | 0.95 | 2.16 | 1.60 |
| Reflectance at 589 nm (%) | 9.90 | 10.00 | 9.81 | 0.14 | 10.17 | 12.26 |

The error bar of HSE06's gaps is the 0.0714 eV between its two meshes, and covers the mesh alone.

#### Limits

The shift rests on HSE06. Another hybrid can give another gap, which the error bars don't cover.

Local fields differ between the axes, so they can change the birefringence by far more than its error bar here. A self-consistent response to a field includes them, and this spectrum doesn't.

Gaussians at a few k-points give the absorption just above the edge as separate bumps, and what they spill under the least direct gap is cut from ε₂ but kept in ε₁. So the onset and any thin film's efficiency are rough.

Transitions within an open shell (d–d or f–f), which are weak but can set a crystal's colour, aren't described by independent electrons. Nor are the multiplets and the pull of a hole left in such a shell, so an edge that starts on one is rough.



Further known sources of error: the limited number of empty bands.

## Carrier masses of Ta4Se3O19 (S10)

The bands are VASP's, in r²SCAN, with a Hubbard U where the polymorph has one.

The values are those of state S10, which stands for the polymorph.

### The bands

The cell, in Å, is the one relaxed in r²SCAN+rVV10, with 52 atoms. Tensors below are in its Cartesian frame, directions in square brackets are the nearest short multiples of its vectors, within 8°, and k-points are fractions of its reciprocal vectors.

```
    7.4511     0.0038     0.0047
   -0.0814     9.9470    -0.0291
   -0.0240    -0.4611     9.9618
```

The density was found in r²SCAN without spin–orbit coupling, in VASP, with plane waves to 500 eV on a 4×3×3 mesh. rVV10, which serves the forces, is left out. No Hubbard term is added. The moments were started opposed, as in the lowest of the calculated orders, and the cell ended with 0.0 μB. That state is kept at every temperature.

VASP printed these iterations, with the energy, its change and the residuals:

```
       N       E                     dE             d eps       ncg     rms          rms(c)
DAV:   1     0.404310747336E+04    0.40431E+04   -0.19867E+05 17640   0.157E+03
DAV:   2    -0.538057541768E+03   -0.45812E+04   -0.43650E+04 28608   0.755E+02
DAV:   3    -0.101173548671E+04   -0.47368E+03   -0.46845E+03 25216   0.223E+02
DAV:   4    -0.103239826718E+04   -0.20663E+02   -0.20534E+02 26416   0.501E+01
DAV:   5    -0.103300752771E+04   -0.60926E+00   -0.60634E+00 27160   0.819E+00
DAV:   6    -0.103303220785E+04   -0.24680E-01   -0.24588E-01 26512   0.165E+00    0.940E+01
DAV:   7    -0.841764409942E+03    0.19127E+03   -0.48494E+01 24144   0.214E+01    0.811E+01
DAV:   8    -0.822543809716E+03    0.19221E+02   -0.18079E+02 25832   0.428E+01    0.659E+01
DAV:   9    -0.858495321636E+03   -0.35952E+02   -0.22440E+02 25584   0.553E+01    0.402E+01
DAV:  10    -0.820932741994E+03    0.37563E+02   -0.11471E+02 25456   0.396E+01    0.129E+01
DAV:  11    -0.822221801806E+03   -0.12891E+01   -0.81558E+00 25312   0.918E+00    0.625E+00
DAV:  12    -0.822211721844E+03    0.10080E-01   -0.80340E-01 28824   0.320E+00    0.793E+00
DAV:  13    -0.822276304331E+03   -0.64582E-01   -0.20054E-01 26368   0.164E+00    0.542E+00
DAV:  14    -0.822276876363E+03   -0.57203E-03   -0.44404E-02 25392   0.917E-01    0.189E+00
DAV:  15    -0.822248354447E+03    0.28522E-01   -0.92292E-02 25768   0.128E+00    0.744E-01
DAV:  16    -0.822246533737E+03    0.18207E-02   -0.77712E-03 26280   0.347E-01    0.150E+00
DAV:  17    -0.822246648577E+03   -0.11484E-03   -0.11087E-03 23696   0.127E-01    0.110E+00
DAV:  18    -0.822245656219E+03    0.99236E-03   -0.18319E-03 25528   0.168E-01    0.633E-01
DAV:  19    -0.822245380620E+03    0.27560E-03   -0.64469E-04 21112   0.951E-02    0.307E-01
DAV:  20    -0.822245151925E+03    0.22870E-03   -0.50127E-04 18408   0.895E-02    0.125E-01
DAV:  21    -0.822245073760E+03    0.78165E-04   -0.83196E-05 12368   0.376E-02    0.465E-02
DAV:  22    -0.822245052719E+03    0.21041E-04   -0.50333E-05 10464   0.294E-02    0.168E-02
DAV:  23    -0.822245048150E+03    0.45684E-05   -0.24310E-05 10296   0.285E-02
   1 F= -.82224505E+03 E0= -.82224505E+03  d E =-.528368E-44  mag=     0.0000
```

Transport needs the bands' slopes within a few kT of each edge, which a uniform mesh smooths over where a valley is narrow. So the levels were found on a 6×4×4 mesh. No band bends sharply enough near an edge to need a finer spacing there. The mesh has 52 distinct k-points. 32 valence and 22 conduction levels come within 1.2 eV of the edges, and BoltzTraP2 fitted each by a Fourier series that reaches 83 Å in real space. The density, the levels and the fit took 9567 s on 16 CPUs (AMD EPYC).

These are the levels in eV that VASP returned at those k-points, beginning with the nearest to either edge. V1 is the highest valence level and C1 the lowest conduction level.

| k | V3 | V2 | V1 | C1 | C2 | C3 |
| --- | --- | --- | --- | --- | --- | --- |
| (0.5, 0, 0) | 1.7987 | 1.8843 | 2.0331 | 5.0243 | 5.0833 | 5.1139 |
| (0.5, 0.25, −0.25) | 1.7968 | 1.8774 | 2.0259 | 5.0198 | 5.0679 | 5.1094 |
| (0.5, 0.5, 0) | 1.7969 | 1.8773 | 2.0261 | 5.0202 | 5.0726 | 5.1106 |
| (0.5, 0, 0.5) | 1.7962 | 1.8772 | 2.0259 | 5.0207 | 5.0690 | 5.1092 |
| (0.333, 0.25, −0.25) | 1.7984 | 1.8786 | 2.0250 | 5.0214 | 5.0774 | 5.1083 |
| (0.5, 0.5, 0.25) | 1.7986 | 1.8771 | 2.0253 | 5.0217 | 5.0833 | 5.1151 |
| (0.333, 0, 0) | 1.8016 | 1.8876 | 2.0309 | 5.0250 | 5.0933 | 5.1129 |
| (0.333, −0.25, 0.25) | 1.7984 | 1.8792 | 2.0245 | 5.0221 | 5.0766 | 5.1076 |
| (0.5, 0.25, 0.5) | 1.7982 | 1.8770 | 2.0252 | 5.0221 | 5.0820 | 5.1144 |
| (0.5, 0.25, 0) | 1.7978 | 1.8808 | 2.0297 | 5.0222 | 5.0775 | 5.1121 |
| (0.333, 0.5, 0) | 1.7983 | 1.8789 | 2.0248 | 5.0225 | 5.0807 | 5.1091 |
| (0.5, 0, 0.25) | 1.7975 | 1.8808 | 2.0296 | 5.0225 | 5.0758 | 5.1115 |
| (0.333, 0, 0.5) | 1.7979 | 1.8785 | 2.0246 | 5.0227 | 5.0776 | 5.1074 |
| (0.333, 0, −0.25) | 1.7987 | 1.8816 | 2.0271 | 5.0227 | 5.0861 | 5.1095 |
| (0.5, 0.5, 0.5) | 1.7998 | 1.8767 | 2.0245 | 5.0228 | 5.0945 | 5.1198 |
| (0.333, −0.25, 0) | 1.7991 | 1.8823 | 2.0269 | 5.0230 | 5.0873 | 5.1098 |
| (0.333, 0.25, 0.25) | 1.8041 | 1.8850 | 2.0296 | 5.0274 | 5.0981 | 5.1175 |
| (0.5, 0.25, 0.25) | 1.7996 | 1.8805 | 2.0291 | 5.0242 | 5.0912 | 5.1172 |
| (0.333, 0.5, −0.25) | 1.7997 | 1.8770 | 2.0241 | 5.0240 | 5.0900 | 5.1127 |
| (0.333, 0.25, 0) | 1.8004 | 1.8841 | 2.0288 | 5.0244 | 5.0859 | 5.1117 |
| (0.333, 0, 0.25) | 1.8005 | 1.8843 | 2.0284 | 5.0248 | 5.0841 | 5.1106 |
| (0.333, 0.25, 0.5) | 1.8010 | 1.8793 | 2.0257 | 5.0245 | 5.0902 | 5.1139 |
| (0.333, −0.25, 0.5) | 1.7990 | 1.8769 | 2.0236 | 5.0246 | 5.0882 | 5.1114 |
| (0.333, 0.5, 0.25) | 1.8011 | 1.8796 | 2.0255 | 5.0247 | 5.0907 | 5.1144 |
| (0.333, −0.25, −0.25) | 1.8000 | 1.8800 | 2.0262 | 5.0251 | 5.0988 | 5.1141 |
| (0.167, 0.25, 0.25) | 1.8306 | 1.8914 | 2.0276 | 5.0326 | 5.1146 | 5.1149 |
| (0.333, 0.5, 0.5) | 1.8023 | 1.8774 | 2.0245 | 5.0256 | 5.1002 | 5.1182 |
| (0.167, 0, 0) | 1.8284 | 1.8963 | 2.0264 | 5.0284 | 5.1093 | 5.1147 |
| (0.167, 0.25, −0.25) | 1.8038 | 1.8822 | 2.0227 | 5.0267 | 5.0983 | 5.1046 |
| (0.167, 0, −0.25) | 1.8117 | 1.8873 | 2.0234 | 5.0271 | 5.1049 | 5.1071 |
| (0, 0.5, 0.5) | 1.8497 | 1.8815 | 2.0257 | 5.0360 | 5.1143 | 5.1256 |
| (0.167, 0.25, 0) | 1.8186 | 1.8907 | 2.0255 | 5.0292 | 5.1056 | 5.1086 |
| (0.167, −0.25, 0.25) | 1.8042 | 1.8832 | 2.0221 | 5.0275 | 5.0976 | 5.1039 |
| (0.167, 0.5, 0.5) | 1.8277 | 1.8797 | 2.0253 | 5.0321 | 5.1156 | 5.1158 |
| (0.167, −0.25, 0) | 1.8142 | 1.8886 | 2.0234 | 5.0278 | 5.1059 | 5.1078 |
| (0.167, 0, 0.25) | 1.8169 | 1.8905 | 2.0250 | 5.0292 | 5.1042 | 5.1067 |
| (0.167, 0, 0.5) | 1.8038 | 1.8817 | 2.0221 | 5.0280 | 5.0972 | 5.1024 |
| (0, 0.25, 0.25) | 1.8493 | 1.8925 | 2.0248 | 5.0349 | 5.1105 | 5.1254 |
| (0.167, 0.25, 0.5) | 1.8164 | 1.8821 | 2.0247 | 5.0301 | 5.1077 | 5.1105 |
| (0.167, 0.5, 0.25) | 1.8185 | 1.8834 | 2.0247 | 5.0307 | 5.1081 | 5.1116 |
| (0, 0, 0) | 1.8512 | 1.9015 | 2.0242 | 5.0307 | 5.1067 | 5.1262 |
| (0.167, 0.5, 0) | 1.8042 | 1.8831 | 2.0227 | 5.0287 | 5.0996 | 5.1053 |
| (0.167, −0.25, −0.25) | 1.8246 | 1.8853 | 2.0239 | 5.0306 | 5.1100 | 5.1160 |
| (0, 0.5, 0.25) | 1.8373 | 1.8841 | 2.0236 | 5.0346 | 5.1088 | 5.1185 |
| (0.167, 0.5, −0.25) | 1.8147 | 1.8799 | 2.0232 | 5.0304 | 5.1073 | 5.1092 |
| (0, 0.25, 0.5) | 1.8346 | 1.8828 | 2.0231 | 5.0342 | 5.1068 | 5.1178 |
| (0, 0.25, 0) | 1.8383 | 1.8936 | 2.0229 | 5.0317 | 5.1049 | 5.1180 |
| (0.167, −0.25, 0.5) | 1.8132 | 1.8797 | 2.0226 | 5.0307 | 5.1061 | 5.1074 |
| (0, 0, 0.25) | 1.8355 | 1.8925 | 2.0224 | 5.0311 | 5.1029 | 5.1173 |
| (0, 0.25, −0.25) | 1.8216 | 1.8849 | 2.0212 | 5.0308 | 5.1018 | 5.1103 |
| (0, 0.5, 0) | 1.8244 | 1.8857 | 2.0215 | 5.0328 | 5.1029 | 5.1106 |
| (0, 0, 0.5) | 1.8191 | 1.8837 | 2.0207 | 5.0315 | 5.0990 | 5.1088 |

BoltzTraP2 returned 2.0331 eV for the valence band's top and 5.0198 eV for the conduction band's bottom. Their difference is a gap of 2.987 eV, against 2.987 eV in the run that relaxed the cell, which had rVV10 and other settings. The gap is left as it is, with no hybrid's correction.

A series can swing between its points, so 40 further k-points beside the edges were calculated and kept out of the fit:

| k | V1 calculated | V1 fitted | C1 calculated | C1 fitted |
| --- | --- | --- | --- | --- |
| (0.326, 0.007, −0.018) | 2.0306 | 2.0307 | 5.0250 | 5.0250 |
| (0.352, −0.039, −0.013) | 2.0311 | 2.0310 | 5.0246 | 5.0245 |
| (0.286, −0.024, 0.048) | 2.0294 | 2.0295 | 5.0258 | 5.0258 |
| (0.371, −0.102, 0.088) | 2.0301 | 2.0300 | 5.0235 | 5.0235 |
| (0.326, 0.257, −0.018) | 2.0283 | 2.0283 | 5.0241 | 5.0242 |
| (0.352, 0.211, −0.013) | 2.0296 | 2.0296 | 5.0241 | 5.0241 |
| (0.286, 0.226, 0.048) | 2.0291 | 2.0290 | 5.0267 | 5.0266 |
| (0.371, 0.148, 0.088) | 2.0317 | 2.0316 | 5.0257 | 5.0255 |
| (0.326, 0.257, 0.232) | 2.0296 | 2.0296 | 5.0275 | 5.0276 |
| (0.352, 0.211, 0.237) | 2.0302 | 2.0301 | 5.0269 | 5.0268 |
| (0.286, 0.226, 0.298) | 2.0288 | 2.0288 | 5.0285 | 5.0286 |
| (0.371, 0.148, 0.338) | 2.0285 | 2.0285 | 5.0252 | 5.0252 |
| (0.326, 0.257, −0.268) | 2.0247 | 2.0247 | 5.0216 | 5.0216 |
| (0.352, 0.211, −0.263) | 2.0255 | 2.0255 | 5.0209 | 5.0210 |
| (0.286, 0.226, −0.202) | 2.0251 | 2.0251 | 5.0226 | 5.0227 |
| (0.371, 0.148, −0.162) | 2.0283 | 2.0283 | 5.0217 | 5.0218 |
| (0.326, −0.243, 0.232) | 2.0247 | 2.0247 | 5.0222 | 5.0222 |
| (0.352, −0.289, 0.237) | 2.0245 | 2.0246 | 5.0216 | 5.0216 |
| (0.286, −0.274, 0.298) | 2.0233 | 2.0234 | 5.0240 | 5.0239 |
| (0.371, −0.352, 0.338) | 2.0239 | 2.0240 | 5.0227 | 5.0225 |
| (0.493, 0.007, −0.018) | 2.0330 | 2.0331 | 5.0242 | 5.0243 |
| (−0.481, −0.039, −0.013) | 2.0331 | 2.0330 | 5.0242 | 5.0243 |
| (0.453, −0.024, 0.048) | 2.0327 | 2.0327 | 5.0241 | 5.0242 |
| (−0.462, −0.102, 0.088) | 2.0314 | 2.0314 | 5.0228 | 5.0229 |
| (0.493, 0.007, 0.482) | 2.0260 | 2.0259 | 5.0207 | 5.0207 |
| (−0.481, −0.039, 0.487) | 2.0258 | 2.0259 | 5.0207 | 5.0207 |
| (0.453, −0.024, −0.452) | 2.0260 | 2.0259 | 5.0210 | 5.0210 |
| (−0.462, −0.102, −0.412) | 2.0270 | 2.0270 | 5.0222 | 5.0222 |
| (0.493, 0.257, −0.018) | 2.0294 | 2.0294 | 5.0219 | 5.0219 |
| (−0.481, 0.211, −0.013) | 2.0303 | 2.0303 | 5.0224 | 5.0224 |
| (0.453, 0.226, 0.048) | 2.0308 | 2.0307 | 5.0236 | 5.0235 |
| (−0.462, 0.148, 0.088) | 2.0317 | 2.0315 | 5.0239 | 5.0238 |
| (0.493, 0.257, −0.268) | 2.0256 | 2.0256 | 5.0198 | 5.0198 |
| (−0.481, 0.211, −0.263) | 2.0262 | 2.0262 | 5.0200 | 5.0200 |
| (0.453, 0.226, −0.202) | 2.0270 | 2.0270 | 5.0200 | 5.0201 |
| (−0.462, 0.148, −0.162) | 2.0292 | 2.0291 | 5.0214 | 5.0215 |
| (0.493, −0.493, −0.018) | 2.0261 | 2.0261 | 5.0203 | 5.0202 |
| (−0.481, 0.461, −0.013) | 2.0261 | 2.0261 | 5.0202 | 5.0202 |
| (0.453, 0.476, 0.048) | 2.0261 | 2.0262 | 5.0206 | 5.0207 |
| (−0.462, 0.398, 0.088) | 2.0269 | 2.0268 | 5.0215 | 5.0214 |

Over all the bands, weighted by how near each level is to its edge, the root mean square miss is 1.7 meV. The series doesn't overshoot the calculated edges.

### Valleys and band edges

A valley is a minimum of a band's distance from the gap. Minima with a barrier of under 15 meV between them count as one valley, which is placed at a point of symmetry if it holds one, and its depth is that of its lowest point. These lie within 0.3 eV of their edge. Copies are those that symmetry makes, less any that are joined in that way, and more copies or bands hold more carriers at the same energy. Each band here holds one electron to a cell, since the two spins are counted apart.

| Carriers | k | Depth (eV) | Copies | Bands |
| --- | --- | --- | --- | --- |
| holes | (0.5, 0, 0) | 0.000 | 1 | 1 |
| holes | (0, 0, 0) | 0.132 | 1 | 1 |
| holes | (0, 0, 0) | 0.182 | 1 | 1 |
| holes | (0, 0.5, 0.5) | 0.202 | 1 | 1 |
| holes | (0, 0, 0) | 0.225 | 1 | 1 |
| holes | (0.271, 0.5, 0.5) | 0.299 | 2 | 1 |
| electrons | (0.5, 0.5, 0) | 0.000 | 1 | 1 |
| electrons | (0.5, 0, 0.5) | 0.048 | 1 | 1 |
| electrons | (0, 0, 0.5) | 0.079 | 1 | 1 |
| electrons | (0, 0, 0) | 0.220 | 1 | 1 |

The highest valence band is 0.01 eV wide among the calculated points, and the lowest conduction band 0.02 eV.

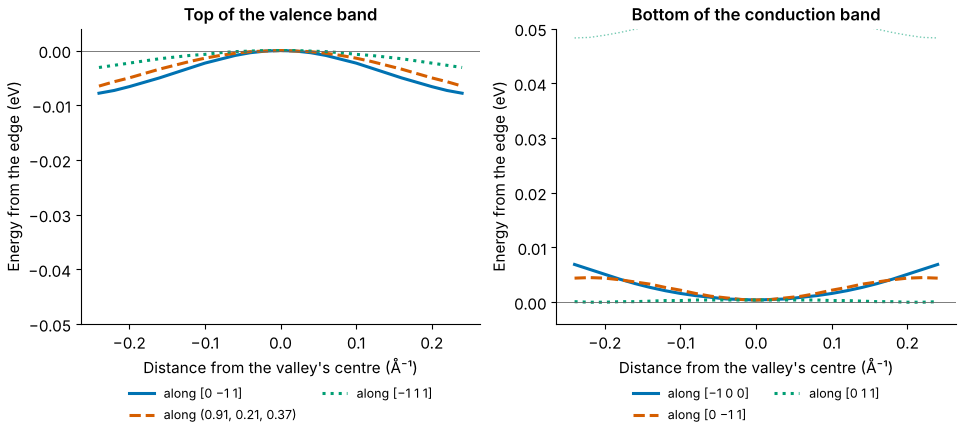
The interpolated bands of Ta4Se3O19 (S10) near each edge, in r²SCAN, along the three principal axes of that side's conductivity. Thick lines are the band at the edge, and thin ones any of the next three that come into view. The two panels have their own scales.

The band at the holes' edge, in eV from that edge, through k = (0.5, 0, 0):

| Distance (Å⁻¹) | Along [0 −1 1] | Along (0.91, 0.21, 0.37) | Along [−1 1 1] |
| --- | --- | --- | --- |
| −0.24 | −0.0078 | −0.0065 | −0.0031 |
| −0.22 | −0.0073 | −0.0057 | −0.0027 |
| −0.20 | −0.0066 | −0.0050 | −0.0023 |
| −0.18 | −0.0058 | −0.0042 | −0.0019 |
| −0.16 | −0.0050 | −0.0034 | −0.0015 |
| −0.14 | −0.0041 | −0.0027 | −0.0012 |
| −0.12 | −0.0032 | −0.0020 | −0.0009 |
| −0.10 | −0.0023 | −0.0014 | −0.0007 |
| −0.08 | −0.0016 | −0.0009 | −0.0004 |
| −0.06 | −0.0009 | −0.0005 | −0.0002 |
| −0.04 | −0.0004 | −0.0002 | −0.0001 |
| −0.02 | −0.0001 | −0.0001 | 0.0000 |
| 0.00 | 0.0000 | 0.0000 | 0.0000 |
| 0.02 | −0.0001 | −0.0001 | 0.0000 |
| 0.04 | −0.0004 | −0.0002 | −0.0001 |
| 0.06 | −0.0009 | −0.0005 | −0.0002 |
| 0.08 | −0.0016 | −0.0009 | −0.0004 |
| 0.10 | −0.0023 | −0.0014 | −0.0007 |
| 0.12 | −0.0032 | −0.0020 | −0.0009 |
| 0.14 | −0.0041 | −0.0027 | −0.0012 |
| 0.16 | −0.0050 | −0.0034 | −0.0015 |
| 0.18 | −0.0058 | −0.0042 | −0.0019 |
| 0.20 | −0.0066 | −0.0050 | −0.0023 |
| 0.22 | −0.0073 | −0.0057 | −0.0027 |
| 0.24 | −0.0078 | −0.0065 | −0.0031 |

Its rise is its mean move away from the gap at ±0.04 Å⁻¹, and a parabola has m/mₑ = 3.81 eV Å² × k² over that rise. These masses are the fitted series' at this one point, and the next section's average over all the warm carriers. A rise that is smaller than the fit's miss of 1.7 meV gives only a rough one.

| Along | Rise (meV) | Mass (mₑ) |
| --- | --- | --- |
| [0 −1 1] | 0.40 | 15 |
| (0.91, 0.21, 0.37) | 0.20 | flat |
| [−1 1 1] | 0.10 | flat |

The band at the electrons' edge, in eV from that edge, through k = (0.5, 0.5, 0):

| Distance (Å⁻¹) | Along [−1 0 0] | Along [0 −1 1] | Along [0 1 1] |
| --- | --- | --- | --- |
| −0.24 | 0.0069 | 0.0044 | 0.0001 |
| −0.22 | 0.0060 | 0.0045 | 0.0000 |
| −0.20 | 0.0051 | 0.0044 | 0.0000 |
| −0.18 | 0.0042 | 0.0041 | 0.0001 |
| −0.16 | 0.0034 | 0.0037 | 0.0001 |
| −0.14 | 0.0027 | 0.0033 | 0.0002 |
| −0.12 | 0.0021 | 0.0027 | 0.0003 |
| −0.10 | 0.0016 | 0.0022 | 0.0003 |
| −0.08 | 0.0012 | 0.0016 | 0.0004 |
| −0.06 | 0.0009 | 0.0011 | 0.0004 |
| −0.04 | 0.0006 | 0.0008 | 0.0004 |
| −0.02 | 0.0005 | 0.0005 | 0.0004 |
| 0.00 | 0.0004 | 0.0004 | 0.0004 |
| 0.02 | 0.0005 | 0.0005 | 0.0004 |
| 0.04 | 0.0006 | 0.0008 | 0.0004 |
| 0.06 | 0.0009 | 0.0011 | 0.0004 |
| 0.08 | 0.0012 | 0.0016 | 0.0004 |
| 0.10 | 0.0016 | 0.0022 | 0.0003 |
| 0.12 | 0.0021 | 0.0027 | 0.0003 |
| 0.14 | 0.0027 | 0.0033 | 0.0002 |
| 0.16 | 0.0034 | 0.0037 | 0.0001 |
| 0.18 | 0.0042 | 0.0041 | 0.0001 |
| 0.20 | 0.0051 | 0.0044 | 0.0000 |
| 0.22 | 0.0060 | 0.0045 | 0.0000 |
| 0.24 | 0.0069 | 0.0044 | 0.0001 |

Its rises and masses are found in the same way. A rise that is smaller than the fit's miss gives only a rough mass.

| Along | Rise (meV) | Mass (mₑ) |
| --- | --- | --- |
| [−1 0 0] | 0.20 | flat |
| [0 −1 1] | 0.40 | 15 |
| [0 1 1] | 0.00 | flat |

### Effective masses

The mass that counts for conduction averages over every valley and band that the carriers occupy. With one time τ between collisions, σ = ne²τ/m, so the calculated σ/τ and n give the tensor 1/m without any knowledge of τ.

For holes at 300 K, BoltzTraP2 returned these densities and conductivities, with σ/τ in 10¹⁶ S/(m s):

| Fermi level into the band (eV) | Holes per cm³ | xx | xy | xz | yy | yz | zz |
| --- | --- | --- | --- | --- | --- | --- | --- |
| −0.290 | 1.35×10¹⁶ | 0.0000 | 0.0000 | 0.0000 | 0.0001 | 0.0000 | 0.0000 |
| −0.270 | 2.93×10¹⁶ | 0.0001 | 0.0000 | 0.0000 | 0.0001 | −0.0001 | 0.0001 |
| −0.250 | 6.36×10¹⁶ | 0.0002 | 0.0001 | 0.0000 | 0.0002 | −0.0001 | 0.0002 |
| −0.230 | 1.38×10¹⁷ | 0.0005 | 0.0001 | 0.0001 | 0.0005 | −0.0003 | 0.0005 |
| −0.210 | 2.99×10¹⁷ | 0.0010 | 0.0002 | 0.0002 | 0.0011 | −0.0006 | 0.0011 |
| −0.190 | 6.47×10¹⁷ | 0.0022 | 0.0005 | 0.0004 | 0.0025 | −0.0013 | 0.0023 |
| −0.170 | 1.40×10¹⁸ | 0.0047 | 0.0012 | 0.0008 | 0.0053 | −0.0029 | 0.0050 |
| −0.150 | 3.03×10¹⁸ | 0.0101 | 0.0025 | 0.0017 | 0.0115 | −0.0062 | 0.0108 |
| −0.130 | 6.56×10¹⁸ | 0.0219 | 0.0054 | 0.0037 | 0.0248 | −0.0134 | 0.0232 |
| −0.110 | 1.41×10¹⁹ | 0.0469 | 0.0115 | 0.0078 | 0.0531 | −0.0288 | 0.0498 |
| −0.090 | 3.03×10¹⁹ | 0.0994 | 0.0243 | 0.0165 | 0.1123 | −0.0610 | 0.1053 |
| −0.070 | 6.40×10¹⁹ | 0.2053 | 0.0499 | 0.0339 | 0.2311 | −0.1256 | 0.2168 |

Between those rows, the 1.0×10¹⁷ holes per cm³ of a net doping of 10¹⁷ have this σ/τ, in the same unit:

```
    0.000335     0.000082     0.000056
    0.000082     0.000380    -0.000206
    0.000056    -0.000206     0.000356
```

Dividing by ne²/mₑ = 0.2818, also in that unit, gives 1/m in 1/mₑ:

```
    0.00119     0.00029     0.00020
    0.00029     0.00135    -0.00073
    0.00020    -0.00073     0.00126
```

Its principal masses are over 30 along [0 1 −1], over 30 along (0.91, 0.21, 0.37) and over 30 along [−1 1 1]. The conductivity mass of grains side by side is their harmonic mean, 790 mₑ, which says only that the band is flat and its carriers are localised. The Fermi level lies 0.238 eV from the edge, inside the gap, where one parabolic band of free electrons would hold 2.49×10¹⁵ per cm³. The density-of-states mass is therefore (1.00×10¹⁷/2.49×10¹⁵)^(2/3) = 11.7 mₑ.

With four different tenths of the k-points left out of the fit, though never the two at the edges, the conductivity mass is 800.9, 807.3, 801.3 and 800.3. Its largest change, 18 mₑ, is taken as the error from the sampling.

For electrons at 300 K, BoltzTraP2 returned these densities and conductivities, with σ/τ in 10¹⁶ S/(m s):

| Fermi level into the band (eV) | Electrons per cm³ | xx | xy | xz | yy | yz | zz |
| --- | --- | --- | --- | --- | --- | --- | --- |
| −0.297 | 1.20×10¹⁶ | 0.0002 | 0.0000 | 0.0000 | 0.0001 | −0.0001 | 0.0001 |
| −0.277 | 2.61×10¹⁶ | 0.0005 | 0.0000 | 0.0000 | 0.0002 | −0.0002 | 0.0002 |
| −0.257 | 5.65×10¹⁶ | 0.0011 | 0.0000 | 0.0000 | 0.0005 | −0.0004 | 0.0004 |
| −0.237 | 1.23×10¹⁷ | 0.0024 | 0.0000 | 0.0000 | 0.0010 | −0.0008 | 0.0009 |
| −0.217 | 2.66×10¹⁷ | 0.0053 | 0.0000 | 0.0001 | 0.0021 | −0.0016 | 0.0019 |
| −0.197 | 5.76×10¹⁷ | 0.0115 | 0.0001 | 0.0002 | 0.0047 | −0.0036 | 0.0041 |
| −0.177 | 1.25×10¹⁸ | 0.0249 | 0.0002 | 0.0004 | 0.0101 | −0.0077 | 0.0089 |
| −0.157 | 2.70×10¹⁸ | 0.0539 | 0.0005 | 0.0009 | 0.0218 | −0.0167 | 0.0192 |
| −0.137 | 5.84×10¹⁸ | 0.1165 | 0.0011 | 0.0020 | 0.0472 | −0.0362 | 0.0416 |
| −0.117 | 1.26×10¹⁹ | 0.2513 | 0.0023 | 0.0043 | 0.1020 | −0.0783 | 0.0898 |
| −0.097 | 2.71×10¹⁹ | 0.5388 | 0.0049 | 0.0091 | 0.2195 | −0.1687 | 0.1931 |
| −0.077 | 5.76×10¹⁹ | 1.1416 | 0.0102 | 0.0192 | 0.4683 | −0.3607 | 0.4115 |

Between those rows, the 1.0×10¹⁷ electrons per cm³ of a net doping of 10¹⁷ have this σ/τ, in the same unit:

```
    0.001995     0.000018     0.000034
    0.000018     0.000808    -0.000620
    0.000034    -0.000620     0.000711
```

Dividing by ne²/mₑ = 0.2818, also in that unit, gives 1/m in 1/mₑ:

```
    0.00708     0.00006     0.00012
    0.00006     0.00287    -0.00220
    0.00012    -0.00220     0.00252
```

Its principal masses are over 30 along [1 0 0], over 30 along [0 1 −1] and over 30 along [0 1 1]. The conductivity mass of grains side by side is their harmonic mean, 241 mₑ, which says only that the band is flat and its carriers are localised. The Fermi level lies 0.242 eV from the edge, inside the gap, where one parabolic band of free electrons would hold 2.17×10¹⁵ per cm³. The density-of-states mass is therefore (1.00×10¹⁷/2.17×10¹⁵)^(2/3) = 12.9 mₑ.

With four different tenths of the k-points left out of the fit, though never the two at the edges, the conductivity mass is 242.7, 242.1, 240.5 and 243.7. Its largest change, 3.2 mₑ, is taken as the error from the sampling. BoltzTraP2's four fits and sums, for both carriers, took 16 s on 4 CPUs (AMD EPYC).

Hotter carriers reach further from the edge, where a band is no longer a parabola and other valleys begin:

| Carriers | T (K) | Lightest | Middle | Heaviest | Conductivity mass | Density-of-states mass |
| --- | --- | --- | --- | --- | --- | --- |
| holes | 300 | over 30 | over 30 | over 30 | over 30 | 11.7 |
| holes | 600 | over 30 | over 30 | over 30 | over 30 | 6.87 |
| holes | 900 | over 30 | over 30 | over 30 | over 30 | 5.35 |
| electrons | 300 | over 30 | over 30 | over 30 | over 30 | 12.9 |
| electrons | 600 | over 30 | over 30 | over 30 | over 30 | 8.47 |
| electrons | 900 | over 30 | over 30 | over 30 | over 30 | 6.67 |

### The undoped crystal

A band holds carriers as N = 2(m kT/2πħ²)^(3/2) levels at its edge would, with m the density-of-states mass above. Heat then excites nᵢ = √(N_c N_v) exp(−E_g/2kT) of each kind. The gap is 2.987 eV, as these bands have it, with no hybrid's correction, which may make nᵢ too high, and is kept at its value for atoms at rest.

| T (K) | N_c (per cm³) | N_v (per cm³) | E_g/2kT | nᵢ (per cm³) | Fermi level above the valence top (eV) |
| --- | --- | --- | --- | --- | --- |
| 300 | 1.16×10²¹ | 1.01×10²¹ | 57.76 | 8.84×10⁻⁵ | 1.492 |
| 600 | 1.75×10²¹ | 1.28×10²¹ | 28.88 | 4.28×10⁸ | 1.485 |
| 900 | 2.25×10²¹ | 1.61×10²¹ | 19.25 | 8.27×10¹² | 1.480 |

### Limits

A mass's error bar is its largest change when a tenth of the k-points is left out of the fit. That covers the sampling alone, and not the functional or the model. Any open shell's filling is the one in which the run settled, and wasn't compared with others. No Boltzmann mobility is given. Moments that heat has disordered would scatter the carriers and change their bands, which this calculation leaves out. Whether the crystal can be doped is a question for its defects.

## Thermoelectric transport in Ta4Se3O19 (S10)

The bands are VASP's, in r²SCAN, with a Hubbard U where the polymorph has one.

The values are those of state S10, which stands for the polymorph. The bands, and any rates of scattering, are those of the calculation of the carriers.

### From the bands alone

The Seebeck coefficient S is the mean entropy that a carrier takes with it, over its charge. It depends on how the time between collisions changes with energy, and not on its size, so with few carriers, all of one kind, the bands nearly settle it. Rigid bands are filled to each doping. Two simple models show how much it hangs on the scattering: one time for all carriers, and a rate in proportion to the density of states, as sound waves give. σ/τ is the conductivity for each second of that one time. A mean S is tr(σS)/tr σ, in which each direction counts by its conductivity, so off-diagonal terms can put it outside the three entries shown. The second model's rate can turn the sign of S, which is that model's doing and no prediction. Where heat excites about as many carriers as the doping gives, electrons and holes cancel in S, which then hangs on the gap and on the ratio of their times.

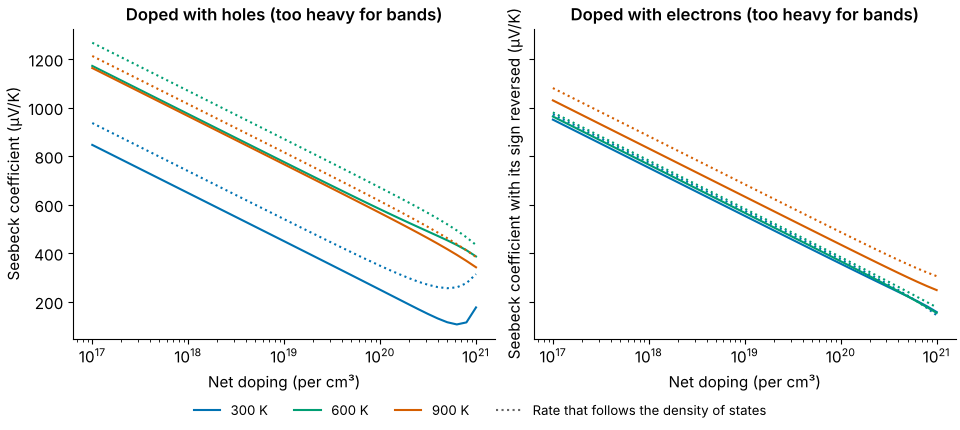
The Seebeck coefficient of Ta4Se3O19 (S10) from its bands alone, for grains side by side. Solid lines give every carrier the same time between collisions, and dotted ones a rate of scattering in proportion to the density of states. Where the carriers are too heavy for bands, the values are only formal.

With holes, which are too heavy for band transport, so that these are formal values, BoltzTraP2's sums give the following, with S in μV/K:

| T (K) | Net doping per cm³ | Fermi level into the band (eV) | S xx | S yy | S zz | Mean S | Mean S in the second model | σ/τ (S/(m s)) |
| --- | --- | --- | --- | --- | --- | --- | --- | --- |
| 300 | 10¹⁷ | −0.238 | +892 | +830 | +833 | +846 | +936 | 3.57×10¹² |
| 300 | 3×10¹⁷ | −0.210 | +798 | +736 | +739 | +751 | +842 | 1.07×10¹³ |
| 300 | 10¹⁸ | −0.179 | +694 | +632 | +635 | +648 | +738 | 3.57×10¹³ |
| 300 | 3×10¹⁸ | −0.150 | +599 | +537 | +540 | +553 | +643 | 1.07×10¹⁴ |
| 300 | 10¹⁹ | −0.119 | +496 | +433 | +436 | +449 | +540 | 3.54×10¹⁴ |
| 300 | 3×10¹⁹ | −0.090 | +402 | +338 | +341 | +354 | +447 | 1.05×10¹⁵ |
| 300 | 10²⁰ | −0.058 | +302 | +231 | +234 | +249 | +348 | 3.31×10¹⁵ |
| 300 | 3×10²⁰ | −0.025 | +223 | +128 | +133 | +154 | +272 | 8.41×10¹⁵ |
| 300 | 10²¹ | +0.033 | +348 | +56 | +79 | +176 | +314 | 1.46×10¹⁶ |
| 600 | 10¹⁷ | −0.489 | +1250 | +947 | +953 | +1172 | +1267 | 7.28×10¹² |
| 600 | 3×10¹⁷ | −0.432 | +1155 | +852 | +859 | +1077 | +1173 | 2.18×10¹³ |
| 600 | 10¹⁸ | −0.370 | +1051 | +748 | +755 | +973 | +1069 | 7.28×10¹³ |
| 600 | 3×10¹⁸ | −0.313 | +957 | +654 | +660 | +879 | +974 | 2.18×10¹⁴ |
| 600 | 10¹⁹ | −0.251 | +853 | +550 | +557 | +775 | +870 | 7.30×10¹⁴ |
| 600 | 3×10¹⁹ | −0.193 | +758 | +456 | +463 | +682 | +775 | 2.20×10¹⁵ |
| 600 | 10²⁰ | −0.129 | +653 | +356 | +362 | +581 | +670 | 7.53×10¹⁵ |
| 600 | 3×10²⁰ | −0.065 | +554 | +271 | +276 | +493 | +570 | 2.45×10¹⁶ |
| 600 | 10²¹ | +0.029 | +418 | +203 | +198 | +386 | +434 | 1.29×10¹⁷ |
| 900 | 10¹⁷ | −0.751 | +1182 | +1004 | +1002 | +1163 | +1213 | 2.01×10¹³ |
| 900 | 3×10¹⁷ | −0.666 | +1087 | +910 | +907 | +1068 | +1118 | 6.04×10¹³ |
| 900 | 10¹⁸ | −0.573 | +983 | +806 | +803 | +965 | +1014 | 2.02×10¹⁴ |
| 900 | 3×10¹⁸ | −0.487 | +889 | +711 | +709 | +870 | +919 | 6.05×10¹⁴ |
| 900 | 10¹⁹ | −0.394 | +785 | +607 | +605 | +766 | +815 | 2.02×10¹⁵ |
| 900 | 3×10¹⁹ | −0.308 | +689 | +513 | +511 | +671 | +720 | 6.11×10¹⁵ |
| 900 | 10²⁰ | −0.212 | +583 | +410 | +407 | +566 | +614 | 2.09×10¹⁶ |
| 900 | 3×10²⁰ | −0.120 | +482 | +319 | +314 | +466 | +513 | 6.76×10¹⁶ |
| 900 | 10²¹ | 0.000 | +353 | +219 | +210 | +342 | +384 | 2.99×10¹⁷ |

With four different tenths of the k-points left out of the fit, the mean S at 300 K and 10¹⁹ holes per cm³ is +449.2, +449.6, +449.2 and +449.3.

With electrons, which are too heavy for band transport, so that these are formal values, BoltzTraP2's sums give the following, with S in μV/K:

| T (K) | Net doping per cm³ | Fermi level into the band (eV) | S xx | S yy | S zz | Mean S | Mean S in the second model | σ/τ (S/(m s)) |
| --- | --- | --- | --- | --- | --- | --- | --- | --- |
| 300 | 10¹⁷ | −0.242 | −935 | −942 | −932 | −950 | −972 | 1.17×10¹³ |
| 300 | 3×10¹⁷ | −0.214 | −840 | −847 | −838 | −856 | −877 | 3.51×10¹³ |
| 300 | 10¹⁸ | −0.182 | −737 | −743 | −734 | −752 | −773 | 1.17×10¹⁴ |
| 300 | 3×10¹⁸ | −0.154 | −642 | −649 | −639 | −657 | −679 | 3.51×10¹⁴ |
| 300 | 10¹⁹ | −0.123 | −538 | −545 | −535 | −554 | −575 | 1.17×10¹⁵ |
| 300 | 3×10¹⁹ | −0.094 | −444 | −450 | −441 | −459 | −480 | 3.51×10¹⁵ |
| 300 | 10²⁰ | −0.062 | −341 | −346 | −337 | −356 | −374 | 1.17×10¹⁶ |
| 300 | 3×10²⁰ | −0.030 | −250 | −251 | −243 | −264 | −275 | 3.52×10¹⁶ |
| 300 | 10²¹ | +0.017 | −151 | −142 | −137 | −157 | −144 | 1.31×10¹⁷ |
| 600 | 10¹⁷ | −0.505 | −956 | −1018 | −1014 | −963 | −980 | 1.13×10¹³ |
| 600 | 3×10¹⁷ | −0.448 | −861 | −923 | −920 | −868 | −885 | 3.39×10¹³ |
| 600 | 10¹⁸ | −0.386 | −758 | −819 | −816 | −765 | −782 | 1.13×10¹⁴ |
| 600 | 3×10¹⁸ | −0.329 | −663 | −725 | −721 | −670 | −687 | 3.39×10¹⁴ |
| 600 | 10¹⁹ | −0.267 | −559 | −621 | −618 | −566 | −583 | 1.13×10¹⁵ |
| 600 | 3×10¹⁹ | −0.210 | −464 | −527 | −523 | −471 | −488 | 3.39×10¹⁵ |
| 600 | 10²⁰ | −0.146 | −359 | −424 | −420 | −367 | −383 | 1.13×10¹⁶ |
| 600 | 3×10²⁰ | −0.085 | −262 | −331 | −328 | −269 | −286 | 3.37×10¹⁶ |
| 600 | 10²¹ | −0.007 | −147 | −237 | −235 | −154 | −177 | 1.09×10¹⁷ |
| 900 | 10¹⁷ | −0.777 | −1013 | −1120 | −1118 | −1030 | −1080 | 1.11×10¹³ |
| 900 | 3×10¹⁷ | −0.692 | −918 | −1026 | −1023 | −935 | −986 | 3.33×10¹³ |
| 900 | 10¹⁸ | −0.599 | −815 | −922 | −919 | −831 | −882 | 1.11×10¹⁴ |
| 900 | 3×10¹⁸ | −0.513 | −720 | −827 | −824 | −737 | −787 | 3.33×10¹⁴ |
| 900 | 10¹⁹ | −0.420 | −616 | −723 | −721 | −633 | −684 | 1.11×10¹⁵ |
| 900 | 3×10¹⁹ | −0.334 | −522 | −629 | −626 | −538 | −589 | 3.33×10¹⁵ |
| 900 | 10²⁰ | −0.239 | −418 | −525 | −523 | −435 | −486 | 1.11×10¹⁶ |
| 900 | 3×10²⁰ | −0.149 | −325 | −432 | −429 | −342 | −395 | 3.31×10¹⁶ |
| 900 | 10²¹ | −0.038 | −229 | −331 | −329 | −248 | −305 | 1.08×10¹⁷ |

With four different tenths of the k-points left out of the fit, the mean S at 300 K and 10¹⁹ electrons per cm³ is −553.9, −553.3, −553.1 and −553.0.

### Limits

The error bar on a Seebeck coefficient from the bands alone is its largest change when a tenth of the k-points is left out of the fit. That covers the sampling alone, and not the functional or the model. No Hubbard term is added. The moments were started opposed, as in the lowest of the calculated orders, and the cell ended with 0.0 μB. That state is kept at every temperature. Any open shell's filling is the one in which the run settled, and wasn't compared with others. No power factor is given. Moments that heat has disordered would scatter the carriers and change their bands, which this calculation leaves out. The holes are so heavy that they may hop, and the Seebeck coefficient of a band then doesn't apply. The electrons are so heavy that they may hop, and the Seebeck coefficient of a band then doesn't apply. The bands are taken as rigid, and as they are at 0 K. Whether the crystal can be doped so far, or survives these temperatures, isn't decided here.
